# Simulated properties of KAsPo3, polymorph S6

The nominal charges in KAsPo3 are K +1, As +5 and Po -2. A structure search gave the polymorphs and their orderings their names. PET-MAD and PET-OMat are open learned potentials, and are named wherever they're used. These logs supplement a report on the compound, whose other calculations supply the inputs that aren't derived here.

S6, an ordered state, as partly relaxed in r²SCAN+rVV10 with no U, in fractional coordinates:
P1; a 6.715, b 11.943, c 28.773, α 87.6, β 88.7, γ 79.0
K 0.361 0.576 0.160
K 0.268 0.799 0.006
K 0.972 0.904 0.325
K 0.948 0.144 0.169
K 0.733 0.232 0.492
K 0.683 0.463 0.335
K 0.377 0.579 0.653
K 0.303 0.793 0.500
K 0.012 0.919 0.822
K 0.990 0.116 0.668
K 0.686 0.249 0.992
K 0.626 0.453 0.841
Po 0.609 0.506 0.052
Po 0.061 0.871 0.118
Po 0.953 0.429 0.127
Po 0.826 0.757 0.452
Po 0.842 0.612 0.211
Po 0.673 0.954 0.028
Po 0.261 0.834 0.218
Po 0.708 0.203 0.279
Po 0.592 0.754 0.296
Po 0.468 0.089 0.119
Po 0.464 0.937 0.378
Po 0.383 0.279 0.195
Po 0.924 0.168 0.379
Po 0.404 0.534 0.442
Po 0.305 0.088 0.470
Po 0.189 0.433 0.279
Po 0.169 0.278 0.041
Po 0.067 0.616 0.365
Po 0.599 0.498 0.543
Po 0.048 0.859 0.606
Po 0.988 0.413 0.632
Po 0.793 0.759 0.951
Po 0.857 0.607 0.708
Po 0.700 0.952 0.532
Po 0.282 0.833 0.719
Po 0.716 0.199 0.774
Po 0.630 0.741 0.796
Po 0.504 0.096 0.621
Po 0.501 0.938 0.875
Po 0.364 0.294 0.697
Po 0.942 0.173 0.886
Po 0.398 0.538 0.950
Po 0.299 0.079 0.962
Po 0.148 0.429 0.788
Po 0.201 0.284 0.541
Po 0.005 0.623 0.861
As 0.929 0.596 0.021
As 0.733 0.776 0.139
As 0.587 0.929 0.190
As 0.244 0.106 0.321
As 0.399 0.264 0.339
As 0.074 0.442 0.470
As 0.930 0.593 0.523
As 0.727 0.773 0.637
As 0.603 0.928 0.691
As 0.396 0.107 0.804
As 0.268 0.260 0.858
As 0.069 0.443 0.969
K has 7 to 9 Po at 3.49–4.24 Å (uncounted ones from 4.23); As has 2 Po at 2.68–2.81 Å; As–As contacts of 2.40–2.47 Å; Po–Po contacts of 3.13–3.23 Å.
By those neighbours, the K polyhedra share corners and edges with one another and form a three-dimensional network; no two As share an anion. All the bonds between cations and anions together form a three-dimensional network.

A calculation below may use another cell or other axes, or relax the structure again.

## Thermal expansion and heat capacity of polymorph S6

The potential here is PET-MAD (pet-mad-s v1.6.0), an open one that learned r²SCAN and covers these elements. It has no spin–orbit coupling, and no bar covers that. Po is given a mass of 208.98, and the heat and damage of radioactive decay are left out.

A harmonic crystal doesn't expand. A real one does because its frequencies change with strain, so that straining it can lower the phonons' free energy at the cost of some elastic energy. Two routes are taken. The first expands to first order about the static structure, which gives every direction. The second finds the least of the free energy over several volumes, which also gives the bulk modulus against temperature, but it keeps the static shape of the cell at each volume. Neither includes the change of frequency that the phonons' own amplitudes bring.

### Polymorph S6

The structure (P1, 60 atoms) was taken from DFT and relaxed again in PET-MAD, since phonons need a structure at rest in the forces that are used. Its volume went from 37.712 to 39.461 Å³ per atom, a change of 4.6%, and the furthest that an atom moved within the cell was 0.383 Å. The conventional cell is then a = 6.869, b = 12.199 and c = 28.969 Å, with α = 90.7°, β = 92.7° and γ = 77.5°.

The force constants come from moving each of the 60 atoms of the primitive cell by ±0.02 Å along three axes, in a supercell of 300 atoms whose shortest repeat is 20.2 Å. On a mesh of 12×8×2 wave vectors, which avoids Γ, the frequencies reach 7.48 THz and average 2.36 THz. As interpolated, the lowest is imaginary, at 0.09i THz, and the 0.03% of the modes that are imaginary or under 0.1 THz are left out of every sum.

The softest interpolated modes were calculated again in supercells that hold their wave vectors, which are given in the conventional cell's reciprocal axes.

| q | Atoms in the supercell | Lowest mode as interpolated (THz) | Calculated directly (THz) |
| --- | --- | --- | --- |
| (−1/11, 2/11, 3/11) | 660 | 0.12i | 0.23 |
| (1/8, −1/8, −3/8) | 480 | 0.13i | 0.25 |

The mesh's modes are spread as follows, per atom of the crystal. Each mode is divided among the elements by their shares of its kinetic energy.

| Frequency (THz) | All | K | As | Po |
| --- | --- | --- | --- | --- |
| 0.00 to 0.25 | 0.0076 | 0.0004 | 0.0007 | 0.0066 |
| 0.25 to 0.50 | 0.0488 | 0.0024 | 0.0044 | 0.0420 |
| 0.50 to 0.75 | 0.1510 | 0.0093 | 0.0133 | 0.1284 |
| 0.75 to 1.00 | 0.2481 | 0.0179 | 0.0150 | 0.2152 |
| 1.00 to 1.25 | 0.2349 | 0.0172 | 0.0129 | 0.2048 |
| 1.25 to 1.50 | 0.2965 | 0.0249 | 0.0216 | 0.2501 |
| 1.50 to 1.75 | 0.2898 | 0.0261 | 0.0348 | 0.2289 |
| 1.75 to 1.99 | 0.3217 | 0.0354 | 0.0484 | 0.2379 |
| 1.99 to 2.24 | 0.2849 | 0.0552 | 0.0273 | 0.2023 |
| 2.24 to 2.49 | 0.1788 | 0.0608 | 0.0070 | 0.1110 |
| 2.49 to 2.74 | 0.0708 | 0.0370 | 0.0014 | 0.0324 |
| 2.74 to 2.99 | 0.1368 | 0.1106 | 0.0012 | 0.0249 |
| 2.99 to 3.24 | 0.0465 | 0.0370 | 0.0004 | 0.0090 |
| 3.24 to 3.49 | 0.1278 | 0.1130 | 0.0012 | 0.0136 |
| 3.49 to 3.74 | 0.0222 | 0.0199 | 0.0003 | 0.0021 |
| 3.99 to 4.24 | 0.0333 | 0.0288 | 0.0023 | 0.0022 |
| 4.24 to 4.49 | 0.1167 | 0.0015 | 0.0876 | 0.0276 |
| 4.49 to 4.74 | 0.0833 | 0.0007 | 0.0646 | 0.0180 |
| 4.74 to 4.99 | 0.0167 | 0.0008 | 0.0122 | 0.0036 |
| 4.99 to 5.24 | 0.1326 | 0.0005 | 0.1051 | 0.0271 |
| 5.24 to 5.49 | 0.0507 | 0.0005 | 0.0389 | 0.0113 |
| 6.48 to 6.73 | 0.0833 | 0.0000 | 0.0827 | 0.0006 |
| 7.23 to 7.48 | 0.0167 | 0.0001 | 0.0164 | 0.0001 |

#### Heat capacity and entropy

With x = hν/kT, a mode adds k·x²eˣ/(eˣ − 1)² to the heat capacity, k[x/(eˣ − 1) − ln(1 − e⁻ˣ)] to the entropy, and hν/2 + kT ln(1 − e⁻ˣ) to the free energy. These are averaged over the mesh, and given per atom. The mean square frequency is 7.87 THz², which corresponds to a Debye temperature of (h/k)·√(5⟨ν²⟩/3) = 174 K.

| T (K) | Free energy (meV) | Energy (meV) | Entropy (k) | Cv (k) | Cv (J/(g K)) |
| --- | --- | --- | --- | --- | --- |
| 0 | 14.63 | 14.63 | 0.0000 | 0.0000 | 0.0000 |
| 30 | 13.79 | 16.15 | 0.9104 | 1.3880 | 0.0779 |
| 40 | 12.81 | 17.51 | 1.3637 | 1.7600 | 0.0987 |
| 50 | 11.45 | 19.15 | 1.7866 | 2.0264 | 0.1137 |
| 75 | 6.59 | 24.00 | 2.6937 | 2.4274 | 0.1362 |
| 100 | −0.03 | 29.47 | 3.4232 | 2.6327 | 0.1477 |
| 125 | −8.07 | 35.28 | 4.0241 | 2.7477 | 0.1542 |
| 150 | −17.30 | 41.28 | 4.5317 | 2.8172 | 0.1581 |
| 200 | −38.67 | 53.60 | 5.3539 | 2.8922 | 0.1623 |
| 250 | −63.19 | 66.15 | 6.0037 | 2.9292 | 0.1643 |
| 300 | −90.25 | 78.82 | 6.5397 | 2.9500 | 0.1655 |
| 350 | −119.43 | 91.56 | 6.9955 | 2.9627 | 0.1662 |
| 400 | −150.44 | 104.34 | 7.3917 | 2.9711 | 0.1667 |
| 450 | −183.06 | 117.16 | 7.7420 | 2.9769 | 0.1670 |
| 500 | −217.11 | 129.99 | 8.0558 | 2.9810 | 0.1673 |
| 600 | −288.94 | 155.71 | 8.5999 | 2.9865 | 0.1676 |
| 700 | −365.08 | 181.46 | 9.0605 | 2.9898 | 0.1677 |
| 800 | −444.92 | 207.23 | 9.4599 | 2.9919 | 0.1679 |
| 900 | −527.99 | 233.02 | 9.8124 | 2.9934 | 0.1679 |
| 1000 | −613.93 | 258.82 | 10.1278 | 2.9944 | 0.1680 |

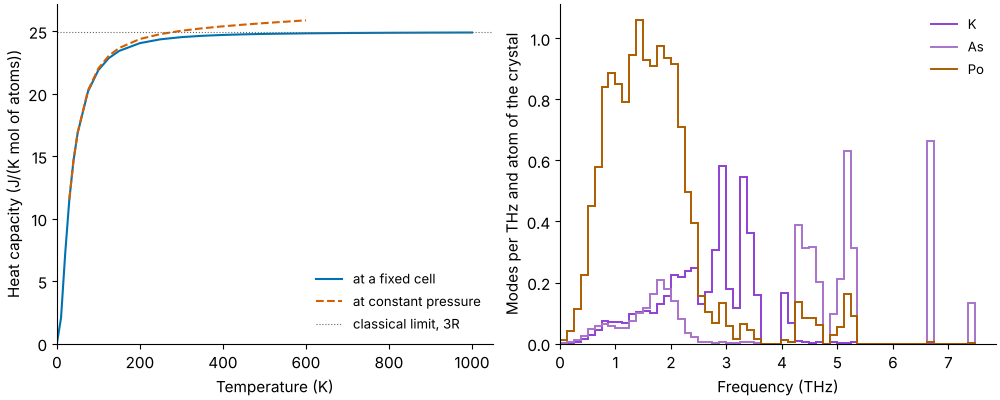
The lattice's heat capacity in S6 (left), and the density of the phonons from which it comes, divided among the elements by their shares of each mode's kinetic energy (right). The curve at constant pressure ends before the strain from warming passes 1.7% in the mean or 3% in one direction.

#### Stiffness

The cell was strained by ±0.6% in each of the six Voigt directions, with shears as engineering strains, and its atoms were relaxed each time. x, y and z are the Cartesian axes in which the conventional cell's unit vectors are a = (0.999, 0.012, −0.035), b = (0.203, 0.979, −0.026), c = (−0.013, 0.018, 1.000). Stresses are in GPa, and positive in tension.

| Strain | xx | yy | zz | yz | xz | xy | Energy (meV/atom) | Largest shift (Å) |
| --- | --- | --- | --- | --- | --- | --- | --- | --- |
| +xx | 0.128 | 0.046 | 0.074 | 0.002 | 0.021 | −0.012 | 0.095 | 0.015 |
| −xx | −0.131 | −0.046 | −0.076 | −0.002 | −0.022 | 0.011 | 0.096 | 0.014 |
| +yy | 0.045 | 0.185 | 0.121 | 0.000 | 0.006 | −0.035 | 0.137 | 0.016 |
| −yy | −0.047 | −0.190 | −0.127 | 0.000 | −0.007 | 0.037 | 0.140 | 0.014 |
| +zz | 0.072 | 0.120 | 0.200 | 0.011 | 0.024 | −0.048 | 0.149 | 0.032 |
| −zz | −0.076 | −0.127 | −0.206 | −0.012 | −0.027 | 0.053 | 0.152 | 0.029 |
| +yz | 0.002 | −0.001 | 0.011 | 0.070 | −0.035 | 0.003 | 0.052 | 0.018 |
| −yz | −0.002 | −0.001 | −0.011 | −0.070 | 0.035 | −0.002 | 0.052 | 0.016 |
| +xz | 0.021 | 0.006 | 0.025 | −0.035 | 0.062 | −0.011 | 0.046 | 0.015 |
| −xz | −0.022 | −0.007 | −0.027 | 0.035 | −0.063 | 0.012 | 0.046 | 0.014 |
| +xy | −0.011 | −0.036 | −0.051 | 0.003 | −0.012 | 0.054 | 0.040 | 0.009 |
| −xy | 0.011 | 0.036 | 0.051 | −0.003 | 0.012 | −0.054 | 0.040 | 0.009 |

Each column of the stiffness is the difference between two such stresses over 0.012. So C₁₁ = (0.128 − (−0.131))/0.012 = 21.6 GPa. Making the matrix symmetric and giving it the relaxed structure's symmetry changes no entry by more than 0.1 GPa.

| C (GPa) | xx | yy | zz | yz | xz | xy |
| --- | --- | --- | --- | --- | --- | --- |
| xx | 21.6 | 7.7 | 12.4 | 0.3 | 3.6 | −1.9 |
| yy | 7.7 | 31.2 | 20.6 | 0.0 | 1.1 | −6.0 |
| zz | 12.4 | 20.6 | 33.8 | 1.9 | 4.3 | −8.4 |
| yz | 0.3 | 0.0 | 1.9 | 11.7 | −5.8 | 0.5 |
| xz | 3.6 | 1.1 | 4.3 | −5.8 | 10.4 | −2.0 |
| xy | −1.9 | −6.0 | −8.4 | 0.5 | −2.0 | 9.0 |

Its least eigenvalue is 4.1 GPa, so it resists every strain. Its inverse is the compliance S, and one over the sum of S's upper left nine entries is the static bulk modulus under even pressure, 13.8 GPa.

#### Grüneisen parameters

The force constants were calculated again in each of the twelve strained cells. A mode with eigenvector e and angular frequency ω then has γᵢ = −⟨e|∂D/∂εᵢ|e⟩/(2ω²) = −∂ln ω/∂εᵢ, where D is the dynamical matrix, and its volume parameter is the mean of γ along x, y and z. The optical modes at Γ are these. Modes within 0.005 THz share their mean. No separate long-range electric term is added to the phonons, so the splitting of longitudinal from transverse optical modes is missing at Γ and rough near it.

| Mode | THz | Mostly | γ xx | γ yy | γ zz | γ volume |
| --- | --- | --- | --- | --- | --- | --- |
| 4 | 0.25 | Po 85% | −1.97 | −1.06 | −3.04 | −2.02 |
| 5 | 0.26 | Po 85% | −0.96 | −0.38 | −2.16 | −1.17 |
| 6 | 0.44 | Po 83% | −1.11 | −1.91 | −2.42 | −1.81 |
| 7 | 0.46 | Po 84% | −1.68 | −1.40 | −3.79 | −2.29 |
| 8 | 0.51 | Po 82% | 1.40 | 2.66 | −1.21 | 0.95 |
| 9 | 0.51 | Po 83% | 1.59 | 1.71 | −0.19 | 1.04 |
| 10 | 0.58 | Po 83% | −1.03 | −2.72 | −2.97 | −2.24 |
| 11 | 0.65 | Po 82% | 2.25 | 0.87 | −3.73 | −0.20 |
| 12 | 0.67 | Po 82% | 0.67 | 0.01 | −0.35 | 0.11 |
| 13 | 0.68 | Po 84% | 0.06 | 2.16 | −1.91 | 0.10 |
| 14 | 0.69 | Po 82% | 1.11 | −0.20 | −1.40 | −0.17 |
| 15 | 0.72 | Po 79% | 0.45 | 2.95 | −5.57 | −0.72 |
| 16 | 0.74 | Po 89% | 0.53 | −0.68 | −1.22 | −0.46 |
| 17 | 0.75 | Po 89% | 0.39 | −0.16 | −1.49 | −0.42 |
| 18 | 0.77 | Po 91% | 0.49 | 0.73 | −0.76 | 0.15 |
| 19 | 0.80 | Po 89% | 1.12 | 0.00 | −0.70 | 0.14 |
| 20 | 0.81 | Po 91% | −0.22 | −0.06 | −0.60 | −0.29 |
| 21 | 0.83 | Po 82% | −0.39 | −0.54 | −0.52 | −0.48 |
| 22 | 0.84 | Po 79% | −0.68 | −0.46 | −1.05 | −0.73 |
| 23 | 0.87 | Po 84% | −0.21 | −1.32 | −0.52 | −0.68 |
| 24 | 0.88 | Po 88% | −0.79 | −0.59 | −0.41 | −0.60 |
| 25 | 0.90 | Po 85% | 0.54 | 0.03 | 0.80 | 0.46 |
| 26 | 0.93 | Po 89% | 1.61 | 0.90 | 2.43 | 1.65 |
| 27 | 0.93 | Po 87% | 0.48 | 0.50 | 1.89 | 0.96 |
| 28 | 0.94 | Po 86% | 0.44 | −0.38 | 1.67 | 0.58 |
| 29 | 0.97 | Po 92% | 1.69 | 1.57 | 1.60 | 1.62 |
| 30 | 0.99 | Po 86% | 0.76 | 0.79 | 1.54 | 1.03 |
| 31 | 1.01 | Po 87% | 1.89 | 1.59 | 2.27 | 1.92 |
| 32 | 1.01 | Po 86% | 0.02 | −0.62 | −0.48 | −0.36 |
| 33 | 1.05 | Po 85% | −0.46 | 0.21 | −0.14 | −0.13 |
| 34 | 1.08 | Po 84% | −0.16 | −0.56 | 0.82 | 0.04 |
| 35 | 1.09 | Po 81% | 0.47 | 0.15 | −0.16 | 0.15 |
| 36 | 1.14 | Po 87% | 0.47 | 0.28 | 0.67 | 0.48 |
| 37 | 1.14 | Po 83% | 0.47 | 0.28 | 0.67 | 0.48 |
| 38 | 1.15 | Po 88% | 1.43 | 2.33 | 1.32 | 1.69 |
| 39 | 1.16 | Po 87% | 1.43 | 2.33 | 1.32 | 1.69 |
| 40 | 1.20 | Po 87% | 0.56 | 1.65 | 0.50 | 0.90 |
| 41 | 1.24 | Po 87% | 0.79 | 0.93 | 0.31 | 0.67 |
| 42 | 1.25 | Po 86% | 1.41 | 0.60 | 1.50 | 1.17 |
| 43 | 1.28 | Po 86% | 0.77 | 1.01 | 1.75 | 1.18 |
| 44 | 1.31 | Po 90% | 0.56 | 0.83 | 1.84 | 1.08 |
| 45 | 1.32 | Po 90% | 0.56 | 0.83 | 1.84 | 1.08 |
| 46 | 1.33 | Po 81% | 0.45 | 0.81 | −0.08 | 0.39 |
| 47 | 1.35 | Po 83% | 0.11 | 0.92 | 0.25 | 0.43 |
| 48 | 1.36 | Po 83% | 0.31 | 1.22 | 0.93 | 0.82 |
| 49 | 1.37 | Po 83% | 0.38 | 0.33 | 0.54 | 0.42 |
| 50 | 1.37 | Po 76% | 0.43 | 0.83 | 0.89 | 0.72 |
| 51 | 1.40 | Po 90% | 0.54 | 1.96 | 2.15 | 1.55 |
| 52 | 1.41 | Po 94% | 1.10 | 1.03 | 1.46 | 1.20 |
| 53 | 1.41 | Po 92% | 0.46 | 1.60 | 1.71 | 1.26 |
| 54 | 1.42 | Po 83% | 0.46 | 1.60 | 1.71 | 1.26 |
| 55 | 1.43 | Po 92% | 0.71 | 1.36 | 1.02 | 1.03 |
| 56 | 1.45 | Po 83% | 0.84 | 1.96 | 1.85 | 1.55 |
| 57 | 1.45 | Po 77% | 1.09 | 1.10 | 1.08 | 1.09 |
| 58 | 1.47 | Po 90% | 0.59 | 0.45 | 0.13 | 0.39 |
| 59 | 1.48 | Po 91% | 0.55 | 1.04 | 0.67 | 0.75 |
| 60 | 1.49 | Po 62% | 0.55 | 1.04 | 0.67 | 0.75 |
| 61 | 1.52 | Po 91% | 0.73 | 2.99 | 2.14 | 1.96 |
| 62 | 1.54 | Po 84% | 0.52 | 1.45 | 1.56 | 1.17 |
| 63 | 1.55 | Po 84% | 1.25 | 1.91 | 1.29 | 1.48 |
| 64 | 1.58 | Po 80% | 1.24 | 2.33 | 2.76 | 2.11 |
| 65 | 1.59 | Po 83% | 1.38 | 0.98 | 1.07 | 1.14 |
| 66 | 1.61 | Po 73% | 1.14 | 1.46 | 1.53 | 1.38 |
| 67 | 1.62 | Po 75% | 0.50 | 1.97 | 0.96 | 1.15 |
| 68 | 1.63 | Po 80% | 0.74 | 1.25 | 1.02 | 1.00 |
| 69 | 1.64 | Po 86% | 0.74 | 1.25 | 1.02 | 1.00 |
| 70 | 1.65 | Po 84% | 0.90 | 1.80 | 1.68 | 1.46 |
| 71 | 1.66 | Po 71% | 1.06 | 1.80 | 1.28 | 1.38 |
| 72 | 1.68 | Po 81% | 1.17 | 1.49 | 1.60 | 1.42 |
| 73 | 1.69 | Po 64% | 0.85 | 2.07 | 1.72 | 1.55 |
| 74 | 1.72 | Po 88% | 0.80 | 0.52 | 0.95 | 0.76 |
| 75 | 1.72 | Po 77% | 0.80 | 0.52 | 0.95 | 0.76 |
| 76 | 1.75 | Po 77% | 0.70 | 1.72 | 1.11 | 1.17 |
| 77 | 1.76 | Po 62% | 0.70 | 1.72 | 1.11 | 1.17 |
| 78 | 1.78 | Po 82% | 0.63 | 1.26 | 1.10 | 1.00 |
| 79 | 1.80 | Po 79% | 0.68 | 1.53 | 1.09 | 1.10 |
| 80 | 1.80 | Po 78% | 0.68 | 1.53 | 1.09 | 1.10 |
| 81 | 1.80 | Po 80% | 0.68 | 1.53 | 1.09 | 1.10 |
| 82 | 1.82 | Po 82% | 0.46 | 1.27 | 1.08 | 0.93 |
| 83 | 1.83 | Po 91% | 0.96 | −0.02 | 0.87 | 0.60 |
| 84 | 1.85 | Po 65% | 0.54 | 1.85 | 1.38 | 1.25 |
| 85 | 1.86 | Po 82% | 0.75 | 0.86 | 0.89 | 0.83 |
| 86 | 1.89 | Po 85% | 0.38 | 2.55 | 2.54 | 1.83 |
| 87 | 1.90 | Po 85% | 0.21 | 1.22 | 0.95 | 0.79 |
| 88 | 1.90 | Po 76% | 0.21 | 1.22 | 0.95 | 0.79 |
| 89 | 1.91 | Po 53% | 0.26 | 0.61 | 0.69 | 0.52 |
| 90 | 1.92 | Po 53% | 0.24 | 0.57 | 0.55 | 0.45 |
| 91 | 1.93 | Po 70% | 0.55 | 1.04 | 1.26 | 0.95 |
| 92 | 1.94 | Po 75% | 0.62 | 1.32 | 1.12 | 1.02 |
| 93 | 1.97 | Po 75% | 0.75 | 1.04 | 0.87 | 0.89 |
| 94 | 1.98 | Po 68% | 0.50 | 1.57 | 0.91 | 0.99 |
| 95 | 2.01 | Po 73% | 0.83 | 2.17 | 0.71 | 1.24 |
| 96 | 2.01 | Po 77% | 0.79 | 2.06 | 1.13 | 1.33 |
| 97 | 2.02 | Po 67% | 0.83 | 1.97 | 0.61 | 1.14 |
| 98 | 2.03 | Po 76% | 0.83 | 1.39 | 1.02 | 1.08 |
| 99 | 2.04 | Po 66% | 0.88 | 1.87 | 1.11 | 1.29 |
| 100 | 2.05 | Po 73% | 0.64 | 1.84 | 1.35 | 1.27 |
| 101 | 2.06 | Po 52% | 1.24 | 1.39 | 0.53 | 1.05 |
| 102 | 2.06 | Po 76% | 0.37 | 2.05 | 1.46 | 1.29 |
| 103 | 2.09 | Po 78% | 0.72 | 1.71 | 1.29 | 1.24 |
| 104 | 2.10 | Po 68% | 0.65 | 1.58 | 1.18 | 1.13 |
| 105 | 2.10 | Po 69% | 0.65 | 1.58 | 1.18 | 1.13 |
| 106 | 2.11 | Po 71% | 0.92 | 1.56 | 1.54 | 1.34 |
| 107 | 2.13 | Po 83% | 0.93 | 1.37 | 1.49 | 1.26 |
| 108 | 2.15 | Po 61% | 0.66 | 1.77 | 0.67 | 1.03 |
| 109 | 2.16 | Po 69% | 0.97 | 1.56 | 1.21 | 1.24 |
| 110 | 2.19 | Po 82% | 1.04 | 1.19 | 1.56 | 1.26 |
| 111 | 2.20 | Po 81% | 0.99 | 1.36 | 1.68 | 1.34 |
| 112 | 2.21 | Po 76% | 0.99 | 1.36 | 1.68 | 1.34 |
| 113 | 2.22 | Po 78% | 0.63 | 1.37 | 1.17 | 1.05 |
| 114 | 2.26 | Po 66% | 1.09 | 1.38 | 0.98 | 1.15 |
| 115 | 2.27 | Po 57% | 1.09 | 2.00 | 0.45 | 1.18 |
| 116 | 2.31 | Po 51% | 1.15 | 2.37 | 0.93 | 1.48 |
| 117 | 2.31 | K 52% | 1.15 | 2.37 | 0.93 | 1.48 |
| 118 | 2.34 | Po 78% | 0.85 | 1.15 | 0.83 | 0.94 |
| 119 | 2.37 | Po 81% | 0.89 | 1.61 | 1.35 | 1.28 |
| 120 | 2.40 | Po 73% | 1.15 | 1.41 | 0.84 | 1.13 |
| 121 | 2.40 | Po 58% | 1.15 | 1.41 | 0.84 | 1.13 |
| 122 | 2.41 | Po 74% | 1.28 | 1.50 | 1.47 | 1.42 |
| 123 | 2.47 | K 65% | 1.21 | 2.52 | 0.61 | 1.45 |
| 124 | 2.48 | Po 57% | 1.24 | 2.02 | 0.70 | 1.32 |
| 125 | 2.53 | K 66% | 1.42 | 2.16 | 0.90 | 1.50 |
| 126 | 2.64 | Po 78% | 1.80 | 1.23 | 1.72 | 1.58 |
| 127 | 2.64 | K 62% | 2.55 | 2.07 | 3.68 | 2.76 |
| 128 | 2.72 | K 62% | 2.25 | 2.77 | 3.74 | 2.92 |
| 129 | 2.78 | K 81% | 2.42 | 2.60 | 1.39 | 2.14 |
| 130 | 2.80 | K 82% | 2.40 | 1.96 | 1.87 | 2.08 |
| 131 | 2.86 | K 85% | 2.50 | 2.17 | 1.54 | 2.07 |
| 132 | 2.88 | K 84% | 2.58 | 1.84 | 1.83 | 2.09 |
| 133 | 2.89 | K 80% | 2.57 | 2.45 | 1.08 | 2.03 |
| 134 | 2.93 | K 82% | 2.55 | 1.85 | 2.03 | 2.15 |
| 135 | 2.94 | K 79% | 2.43 | 1.78 | 1.78 | 2.00 |
| 136 | 2.97 | K 81% | 2.40 | 1.72 | 1.90 | 2.01 |
| 137 | 2.98 | K 80% | 2.41 | 1.54 | 1.79 | 1.91 |
| 138 | 3.03 | K 73% | 2.63 | 1.51 | 1.71 | 1.95 |
| 139 | 3.24 | K 88% | 2.42 | 0.58 | 1.51 | 1.50 |
| 140 | 3.27 | K 89% | 2.20 | 0.76 | 1.39 | 1.45 |
| 141 | 3.34 | K 88% | 1.78 | 1.63 | 0.32 | 1.24 |
| 142 | 3.35 | K 88% | 1.84 | 1.70 | 0.27 | 1.27 |
| 143 | 3.36 | K 88% | 1.77 | 1.71 | 0.39 | 1.29 |
| 144 | 3.38 | K 87% | 1.86 | 1.62 | 0.37 | 1.28 |
| 145 | 3.38 | K 88% | 1.86 | 1.62 | 0.37 | 1.28 |
| 146 | 3.40 | K 88% | 1.89 | 1.43 | 0.41 | 1.24 |
| 147 | 3.50 | K 90% | 1.86 | 1.85 | 0.69 | 1.47 |
| 148 | 3.53 | K 90% | 1.76 | 1.96 | 0.68 | 1.47 |
| 149 | 4.03 | K 90% | 1.57 | 1.81 | 0.57 | 1.31 |
| 150 | 4.15 | K 87% | 1.65 | 2.11 | 0.57 | 1.44 |
| 151 | 4.31 | As 73% | −0.18 | 1.28 | 0.05 | 0.38 |
| 152 | 4.32 | As 74% | −0.20 | 1.21 | 0.03 | 0.35 |
| 153 | 4.33 | As 73% | −0.21 | 1.24 | −0.05 | 0.33 |
| 154 | 4.35 | As 75% | −0.21 | 1.15 | −0.07 | 0.29 |
| 155 | 4.39 | As 74% | −0.25 | 1.11 | −0.20 | 0.22 |
| 156 | 4.44 | As 81% | −0.18 | 0.82 | −0.07 | 0.19 |
| 157 | 4.46 | As 79% | −0.19 | 0.85 | −0.16 | 0.16 |
| 158 | 4.52 | As 79% | −0.17 | 0.79 | −0.27 | 0.12 |
| 159 | 4.55 | As 78% | −0.18 | 0.81 | −0.29 | 0.11 |
| 160 | 4.57 | As 79% | −0.15 | 0.81 | −0.28 | 0.13 |
| 161 | 4.65 | As 74% | −0.41 | 0.76 | −0.03 | 0.11 |
| 162 | 4.69 | As 79% | −0.30 | 0.20 | −0.13 | −0.08 |
| 163 | 4.94 | As 73% | −0.38 | 0.10 | −0.03 | −0.10 |
| 164 | 5.03 | As 80% | 0.19 | 0.05 | −0.08 | 0.05 |
| 165 | 5.05 | As 81% | 0.12 | 0.04 | −0.04 | 0.04 |
| 166 | 5.15 | As 81% | 0.13 | −0.04 | −0.41 | −0.11 |
| 167 | 5.15 | As 78% | 0.19 | −0.07 | −0.34 | −0.07 |
| 168 | 5.16 | As 80% | 0.18 | −0.01 | −0.37 | −0.07 |
| 169 | 5.17 | As 80% | 0.16 | −0.04 | −0.42 | −0.10 |
| 170 | 5.18 | As 80% | 0.17 | −0.02 | −0.37 | −0.07 |
| 171 | 5.21 | As 77% | 0.17 | −0.12 | −0.41 | −0.12 |
| 172 | 5.23 | As 77% | 0.17 | −0.09 | −0.42 | −0.11 |
| 173 | 5.25 | As 77% | 0.16 | −0.11 | −0.50 | −0.15 |
| 174 | 5.27 | As 74% | −0.22 | −0.11 | −0.21 | −0.18 |
| 175 | 6.65 | As 99% | 0.24 | 0.50 | 0.19 | 0.31 |
| 176 | 6.67 | As 99% | 0.24 | 0.47 | 0.15 | 0.29 |
| 177 | 6.69 | As 99% | 0.23 | 0.47 | 0.13 | 0.28 |
| 178 | 6.71 | As 99% | 0.25 | 0.42 | 0.05 | 0.24 |
| 179 | 6.71 | As 99% | 0.23 | 0.41 | 0.00 | 0.21 |
| 180 | 7.46 | As 99% | 0.86 | 0.94 | 0.30 | 0.70 |

Over the whole mesh, with the branches numbered by frequency at each wave vector:

| Branch | Range (THz) | Mean γ | Its standard deviation | Heat capacity at 300 K (k) | Mostly |
| --- | --- | --- | --- | --- | --- |
| 1 | 0.09i to 0.54 | −1.95 | 4.43 | 0.937 | Po 89% |
| 2 | 0.10 to 0.63 | 0.54 | 1.33 | 1.000 | Po 86% |
| 3 | 0.20 to 0.66 | −0.02 | 0.92 | 0.999 | Po 87% |
| 4 | 0.23 to 0.67 | −0.16 | 0.94 | 0.999 | Po 86% |
| 5 | 0.29 to 0.69 | −0.22 | 0.86 | 0.999 | Po 86% |
| 6 | 0.36 to 0.70 | −0.41 | 0.70 | 0.999 | Po 85% |
| 7 | 0.41 to 0.72 | −0.45 | 0.84 | 0.999 | Po 84% |
| 8 | 0.50 to 0.76 | −0.38 | 0.88 | 0.999 | Po 84% |
| 9 | 0.51 to 0.77 | −0.40 | 0.79 | 0.999 | Po 83% |
| 10 | 0.53 to 0.77 | −0.25 | 0.91 | 0.999 | Po 84% |
| 11 | 0.57 to 0.78 | 0.17 | 0.71 | 0.999 | Po 85% |
| 12 | 0.60 to 0.81 | 0.38 | 0.56 | 0.999 | Po 86% |
| 13 | 0.62 to 0.82 | 0.27 | 0.51 | 0.999 | Po 86% |
| 14 | 0.65 to 0.83 | −0.10 | 0.63 | 0.999 | Po 86% |
| 15 | 0.67 to 0.86 | −0.20 | 0.54 | 0.999 | Po 85% |
| 16 | 0.72 to 0.88 | −0.06 | 0.58 | 0.999 | Po 86% |
| 17 | 0.74 to 0.90 | 0.06 | 0.59 | 0.999 | Po 86% |
| 18 | 0.76 to 0.91 | 0.25 | 0.64 | 0.998 | Po 86% |
| 19 | 0.78 to 0.93 | 0.22 | 0.63 | 0.998 | Po 87% |
| 20 | 0.80 to 0.94 | 0.29 | 0.59 | 0.998 | Po 87% |
| 21 | 0.82 to 0.96 | 0.25 | 0.52 | 0.998 | Po 88% |
| 22 | 0.83 to 0.97 | 0.46 | 0.56 | 0.998 | Po 87% |
| 23 | 0.85 to 0.99 | 0.42 | 0.56 | 0.998 | Po 87% |
| 24 | 0.86 to 1.01 | 0.44 | 0.50 | 0.998 | Po 87% |
| 25 | 0.87 to 1.02 | 0.51 | 0.49 | 0.998 | Po 87% |
| 26 | 0.89 to 1.04 | 0.58 | 0.49 | 0.998 | Po 87% |
| 27 | 0.91 to 1.05 | 0.65 | 0.46 | 0.998 | Po 88% |
| 28 | 0.93 to 1.06 | 0.55 | 0.43 | 0.998 | Po 87% |
| 29 | 0.94 to 1.08 | 0.72 | 0.48 | 0.998 | Po 87% |
| 30 | 0.98 to 1.09 | 0.69 | 0.41 | 0.998 | Po 87% |
| 31 | 1.00 to 1.12 | 0.77 | 0.45 | 0.998 | Po 88% |
| 32 | 1.01 to 1.13 | 0.77 | 0.35 | 0.998 | Po 88% |
| 33 | 1.03 to 1.14 | 0.80 | 0.44 | 0.998 | Po 88% |
| 34 | 1.05 to 1.17 | 0.88 | 0.40 | 0.997 | Po 88% |
| 35 | 1.07 to 1.19 | 0.82 | 0.41 | 0.997 | Po 88% |
| 36 | 1.09 to 1.19 | 0.83 | 0.42 | 0.997 | Po 87% |
| 37 | 1.11 to 1.21 | 0.99 | 0.43 | 0.997 | Po 88% |
| 38 | 1.12 to 1.23 | 0.96 | 0.40 | 0.997 | Po 88% |
| 39 | 1.15 to 1.24 | 0.96 | 0.44 | 0.997 | Po 87% |
| 40 | 1.17 to 1.25 | 0.93 | 0.45 | 0.997 | Po 85% |
| 41 | 1.19 to 1.26 | 0.94 | 0.36 | 0.997 | Po 86% |
| 42 | 1.21 to 1.28 | 1.01 | 0.40 | 0.997 | Po 85% |
| 43 | 1.23 to 1.30 | 0.96 | 0.43 | 0.997 | Po 85% |
| 44 | 1.25 to 1.31 | 0.96 | 0.49 | 0.997 | Po 85% |
| 45 | 1.27 to 1.32 | 0.87 | 0.41 | 0.996 | Po 84% |
| 46 | 1.28 to 1.34 | 0.98 | 0.43 | 0.996 | Po 85% |
| 47 | 1.30 to 1.35 | 1.03 | 0.42 | 0.996 | Po 85% |
| 48 | 1.32 to 1.36 | 1.02 | 0.42 | 0.996 | Po 85% |
| 49 | 1.32 to 1.38 | 1.10 | 0.36 | 0.996 | Po 85% |
| 50 | 1.34 to 1.39 | 1.05 | 0.38 | 0.996 | Po 85% |
| 51 | 1.36 to 1.41 | 1.00 | 0.36 | 0.996 | Po 85% |
| 52 | 1.37 to 1.42 | 0.92 | 0.30 | 0.996 | Po 85% |
| 53 | 1.38 to 1.43 | 0.99 | 0.33 | 0.996 | Po 85% |
| 54 | 1.40 to 1.44 | 0.92 | 0.31 | 0.996 | Po 85% |
| 55 | 1.41 to 1.46 | 0.92 | 0.26 | 0.996 | Po 84% |
| 56 | 1.41 to 1.47 | 0.98 | 0.39 | 0.996 | Po 84% |
| 57 | 1.43 to 1.48 | 0.99 | 0.30 | 0.995 | Po 83% |
| 58 | 1.45 to 1.50 | 0.99 | 0.32 | 0.995 | Po 82% |
| 59 | 1.46 to 1.52 | 0.95 | 0.30 | 0.995 | Po 81% |
| 60 | 1.47 to 1.53 | 0.91 | 0.28 | 0.995 | Po 80% |
| 61 | 1.48 to 1.54 | 1.01 | 0.34 | 0.995 | Po 79% |
| 62 | 1.49 to 1.56 | 1.02 | 0.30 | 0.995 | Po 80% |
| 63 | 1.50 to 1.57 | 1.09 | 0.32 | 0.995 | Po 80% |
| 64 | 1.52 to 1.59 | 1.15 | 0.32 | 0.995 | Po 81% |
| 65 | 1.53 to 1.60 | 1.18 | 0.35 | 0.995 | Po 81% |
| 66 | 1.54 to 1.62 | 1.21 | 0.29 | 0.995 | Po 82% |
| 67 | 1.56 to 1.64 | 1.19 | 0.29 | 0.995 | Po 81% |
| 68 | 1.58 to 1.65 | 1.17 | 0.26 | 0.994 | Po 81% |
| 69 | 1.59 to 1.66 | 1.17 | 0.24 | 0.994 | Po 81% |
| 70 | 1.60 to 1.67 | 1.13 | 0.24 | 0.994 | Po 80% |
| 71 | 1.62 to 1.69 | 1.15 | 0.21 | 0.994 | Po 78% |
| 72 | 1.64 to 1.70 | 1.19 | 0.24 | 0.994 | Po 77% |
| 73 | 1.65 to 1.71 | 1.14 | 0.23 | 0.994 | Po 79% |
| 74 | 1.66 to 1.73 | 1.09 | 0.24 | 0.994 | Po 76% |
| 75 | 1.67 to 1.74 | 1.10 | 0.27 | 0.994 | Po 76% |
| 76 | 1.68 to 1.76 | 1.05 | 0.27 | 0.994 | Po 77% |
| 77 | 1.71 to 1.77 | 1.00 | 0.22 | 0.994 | Po 74% |
| 78 | 1.72 to 1.78 | 1.00 | 0.21 | 0.993 | Po 75% |
| 79 | 1.73 to 1.80 | 0.98 | 0.20 | 0.993 | Po 74% |
| 80 | 1.75 to 1.81 | 0.94 | 0.22 | 0.993 | Po 74% |
| 81 | 1.76 to 1.83 | 0.93 | 0.18 | 0.993 | Po 74% |
| 82 | 1.77 to 1.84 | 0.92 | 0.20 | 0.993 | Po 74% |
| 83 | 1.79 to 1.86 | 0.92 | 0.20 | 0.993 | Po 74% |
| 84 | 1.80 to 1.87 | 0.91 | 0.19 | 0.993 | Po 74% |
| 85 | 1.82 to 1.88 | 0.92 | 0.21 | 0.993 | Po 73% |
| 86 | 1.83 to 1.89 | 0.92 | 0.19 | 0.993 | Po 74% |
| 87 | 1.84 to 1.91 | 0.92 | 0.23 | 0.993 | Po 73% |
| 88 | 1.85 to 1.91 | 0.91 | 0.22 | 0.992 | Po 74% |
| 89 | 1.86 to 1.92 | 1.01 | 0.24 | 0.992 | Po 74% |
| 90 | 1.87 to 1.93 | 1.01 | 0.22 | 0.992 | Po 74% |
| 91 | 1.89 to 1.94 | 1.10 | 0.18 | 0.992 | Po 73% |
| 92 | 1.90 to 1.96 | 1.14 | 0.20 | 0.992 | Po 74% |
| 93 | 1.93 to 1.98 | 1.13 | 0.21 | 0.992 | Po 74% |
| 94 | 1.94 to 1.99 | 1.19 | 0.19 | 0.992 | Po 73% |
| 95 | 1.96 to 2.00 | 1.25 | 0.20 | 0.992 | Po 74% |
| 96 | 1.96 to 2.01 | 1.23 | 0.19 | 0.992 | Po 73% |
| 97 | 1.98 to 2.02 | 1.30 | 0.19 | 0.991 | Po 73% |
| 98 | 1.99 to 2.04 | 1.28 | 0.16 | 0.991 | Po 72% |
| 99 | 2.01 to 2.05 | 1.28 | 0.14 | 0.991 | Po 72% |
| 100 | 2.02 to 2.07 | 1.28 | 0.15 | 0.991 | Po 71% |
| 101 | 2.03 to 2.08 | 1.25 | 0.14 | 0.991 | Po 70% |
| 102 | 2.04 to 2.09 | 1.26 | 0.14 | 0.991 | Po 72% |
| 103 | 2.06 to 2.10 | 1.23 | 0.15 | 0.991 | Po 71% |
| 104 | 2.07 to 2.12 | 1.23 | 0.16 | 0.991 | Po 73% |
| 105 | 2.08 to 2.13 | 1.23 | 0.14 | 0.991 | Po 71% |
| 106 | 2.10 to 2.14 | 1.23 | 0.18 | 0.990 | Po 69% |
| 107 | 2.11 to 2.15 | 1.26 | 0.16 | 0.990 | Po 71% |
| 108 | 2.11 to 2.17 | 1.20 | 0.13 | 0.990 | Po 71% |
| 109 | 2.14 to 2.19 | 1.29 | 0.15 | 0.990 | Po 72% |
| 110 | 2.17 to 2.21 | 1.34 | 0.12 | 0.990 | Po 72% |
| 111 | 2.19 to 2.23 | 1.31 | 0.11 | 0.990 | Po 70% |
| 112 | 2.20 to 2.25 | 1.31 | 0.12 | 0.990 | Po 67% |
| 113 | 2.21 to 2.26 | 1.25 | 0.12 | 0.989 | Po 69% |
| 114 | 2.23 to 2.28 | 1.26 | 0.15 | 0.989 | Po 66% |
| 115 | 2.24 to 2.30 | 1.20 | 0.12 | 0.989 | Po 67% |
| 116 | 2.26 to 2.32 | 1.27 | 0.12 | 0.989 | Po 63% |
| 117 | 2.28 to 2.35 | 1.28 | 0.14 | 0.989 | Po 64% |
| 118 | 2.31 to 2.37 | 1.19 | 0.15 | 0.988 | Po 64% |
| 119 | 2.33 to 2.39 | 1.30 | 0.15 | 0.988 | Po 66% |
| 120 | 2.36 to 2.40 | 1.34 | 0.15 | 0.988 | Po 62% |
| 121 | 2.38 to 2.43 | 1.29 | 0.16 | 0.988 | Po 65% |
| 122 | 2.40 to 2.46 | 1.29 | 0.16 | 0.988 | Po 62% |
| 123 | 2.42 to 2.49 | 1.28 | 0.14 | 0.987 | Po 56% |
| 124 | 2.45 to 2.52 | 1.33 | 0.14 | 0.987 | K 51% |
| 125 | 2.49 to 2.56 | 1.38 | 0.19 | 0.987 | Po 53% |
| 126 | 2.51 to 2.64 | 1.80 | 0.41 | 0.986 | Po 55% |
| 127 | 2.62 to 2.68 | 2.53 | 0.41 | 0.985 | K 57% |
| 128 | 2.69 to 2.73 | 2.96 | 0.05 | 0.985 | K 66% |
| 129 | 2.77 to 2.79 | 2.14 | 0.02 | 0.984 | K 80% |
| 130 | 2.79 to 2.82 | 2.07 | 0.03 | 0.983 | K 80% |
| 131 | 2.85 to 2.87 | 2.05 | 0.03 | 0.983 | K 84% |
| 132 | 2.87 to 2.89 | 2.02 | 0.05 | 0.983 | K 81% |
| 133 | 2.88 to 2.91 | 2.04 | 0.03 | 0.982 | K 81% |
| 134 | 2.91 to 2.94 | 2.07 | 0.03 | 0.982 | K 81% |
| 135 | 2.94 to 2.96 | 2.01 | 0.03 | 0.982 | K 80% |
| 136 | 2.97 to 2.99 | 1.98 | 0.03 | 0.981 | K 79% |
| 137 | 2.99 to 3.01 | 1.91 | 0.04 | 0.981 | K 76% |
| 138 | 3.02 to 3.04 | 1.89 | 0.03 | 0.981 | K 74% |
| 139 | 3.22 to 3.24 | 1.48 | 0.02 | 0.978 | K 88% |
| 140 | 3.25 to 3.27 | 1.43 | 0.02 | 0.978 | K 89% |
| 141 | 3.31 to 3.33 | 1.23 | 0.01 | 0.977 | K 88% |
| 142 | 3.32 to 3.35 | 1.24 | 0.02 | 0.977 | K 88% |
| 143 | 3.34 to 3.37 | 1.30 | 0.01 | 0.976 | K 89% |
| 144 | 3.35 to 3.38 | 1.27 | 0.01 | 0.976 | K 88% |
| 145 | 3.36 to 3.39 | 1.26 | 0.01 | 0.976 | K 88% |
| 146 | 3.38 to 3.40 | 1.25 | 0.01 | 0.976 | K 88% |
| 147 | 3.47 to 3.50 | 1.46 | 0.00 | 0.975 | K 90% |
| 148 | 3.51 to 3.53 | 1.45 | 0.01 | 0.974 | K 89% |
| 149 | 4.03 to 4.08 | 1.34 | 0.02 | 0.966 | K 88% |
| 150 | 4.09 to 4.14 | 1.39 | 0.03 | 0.965 | K 85% |
| 151 | 4.30 to 4.32 | 0.37 | 0.01 | 0.961 | As 72% |
| 152 | 4.31 to 4.33 | 0.34 | 0.01 | 0.961 | As 73% |
| 153 | 4.33 to 4.34 | 0.31 | 0.01 | 0.961 | As 73% |
| 154 | 4.35 to 4.36 | 0.27 | 0.01 | 0.961 | As 74% |
| 155 | 4.40 to 4.41 | 0.19 | 0.01 | 0.960 | As 74% |
| 156 | 4.43 to 4.45 | 0.20 | 0.01 | 0.959 | As 81% |
| 157 | 4.45 to 4.47 | 0.17 | 0.01 | 0.959 | As 79% |
| 158 | 4.51 to 4.52 | 0.13 | 0.01 | 0.958 | As 78% |
| 159 | 4.54 to 4.55 | 0.12 | 0.01 | 0.957 | As 78% |
| 160 | 4.54 to 4.57 | 0.13 | 0.01 | 0.957 | As 79% |
| 161 | 4.64 to 4.67 | −0.02 | 0.09 | 0.955 | As 76% |
| 162 | 4.69 to 4.73 | 0.02 | 0.07 | 0.954 | As 76% |
| 163 | 4.94 to 4.95 | −0.07 | 0.01 | 0.949 | As 73% |
| 164 | 5.03 to 5.04 | 0.06 | 0.00 | 0.948 | As 80% |
| 165 | 5.05 to 5.07 | 0.05 | 0.01 | 0.947 | As 79% |
| 166 | 5.15 to 5.17 | −0.08 | 0.01 | 0.945 | As 79% |
| 167 | 5.15 to 5.17 | −0.07 | 0.00 | 0.945 | As 79% |
| 168 | 5.16 to 5.18 | −0.09 | 0.01 | 0.945 | As 79% |
| 169 | 5.17 to 5.19 | −0.09 | 0.01 | 0.945 | As 80% |
| 170 | 5.18 to 5.21 | −0.07 | 0.01 | 0.944 | As 79% |
| 171 | 5.22 to 5.24 | −0.12 | 0.01 | 0.944 | As 79% |
| 172 | 5.24 to 5.25 | −0.14 | 0.01 | 0.943 | As 78% |
| 173 | 5.25 to 5.26 | −0.14 | 0.01 | 0.943 | As 78% |
| 174 | 5.27 to 5.33 | −0.16 | 0.01 | 0.942 | As 73% |
| 175 | 6.65 to 6.66 | 0.32 | 0.01 | 0.911 | As 99% |
| 176 | 6.67 to 6.67 | 0.30 | 0.01 | 0.910 | As 99% |
| 177 | 6.69 to 6.69 | 0.29 | 0.01 | 0.910 | As 99% |
| 178 | 6.70 to 6.71 | 0.25 | 0.01 | 0.909 | As 99% |
| 179 | 6.71 to 6.72 | 0.22 | 0.01 | 0.909 | As 99% |
| 180 | 7.46 to 7.48 | 0.70 | 0.00 | 0.889 | As 99% |

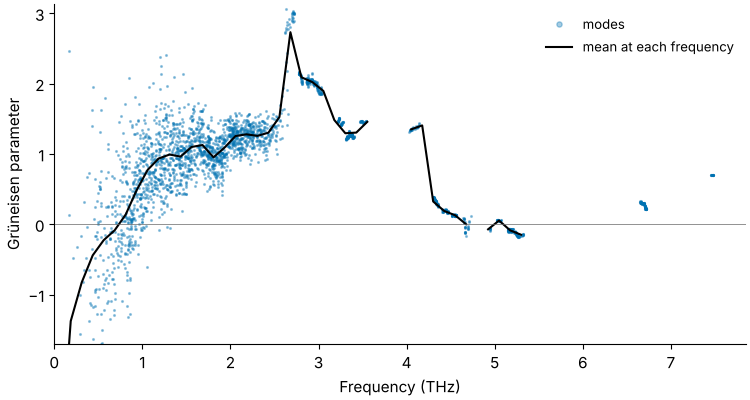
The volume Grüneisen parameters of 2,500 modes of S6 picked at random from the mesh, of which 18 lie outside the plot. A positive one softens as the crystal swells. Modes with a negative one hold 12.7% of the heat capacity at 300 K.

#### Expansion to first order

Warming at a fixed cell builds up a thermal pressure, positive in compression, whose slope with temperature is Σ c·γᵢ/V over the modes, where c is a mode's heat capacity. Letting the cell yield turns that into α = S·Σ c·γ/V. At 300 K, Cv = 2.9500 k per atom and V = 39.461 Å³ per atom, so Cv/V = 1.0321 MPa/K.

| Direction | γ, weighted by heat capacity | Thermal pressure's slope (MPa/K) | α (10⁻⁶/K) |
| --- | --- | --- | --- |
| xx | 0.847 | 0.874 | 40.92 |
| yy | 1.069 | 1.104 | 34.38 |
| zz | 0.650 | 0.671 | −15.52 |
| yz | 0.190 | 0.196 | 4.36 |
| xz | −0.178 | −0.184 | −28.64 |
| xy | −0.188 | −0.194 | −11.18 |

The first three add up to a volume coefficient of 59.8×10⁻⁶/K, and the shears are engineering strains. The tensor's principal values are −19.0, 31.6, 47.1×10⁻⁶/K. Zero-point motion alone swells the static cell by 0.35% in volume. The heat capacity at constant pressure adds T·V·α·C·α, which is 0.0614 k per atom at 300 K.

| T (K) | γ = αBV/Cv | α along a (10⁻⁶/K) | along b | along c | α volume | Volume over the static one (%) | Cp (J/(K mol of atoms)) |
| --- | --- | --- | --- | --- | --- | --- | --- |
| 30 | 0.663 | 20.24 | 11.70 | −11.20 | 23.38 | 0.376 | 11.551 |
| 40 | 0.735 | 25.67 | 16.56 | −11.71 | 32.90 | 0.404 | 14.658 |
| 50 | 0.771 | 29.60 | 20.25 | −12.19 | 39.71 | 0.441 | 16.891 |
| 75 | 0.798 | 35.23 | 25.78 | −13.20 | 49.25 | 0.554 | 20.273 |
| 100 | 0.802 | 37.90 | 28.49 | −13.86 | 53.65 | 0.683 | 22.029 |
| 125 | 0.801 | 39.32 | 29.95 | −14.27 | 55.97 | 0.820 | 23.034 |
| 150 | 0.800 | 40.16 | 30.82 | −14.53 | 57.31 | 0.962 | 23.660 |
| 200 | 0.799 | 41.04 | 31.74 | −14.82 | 58.72 | 1.253 | 24.377 |
| 250 | 0.798 | 41.47 | 32.18 | −14.96 | 59.40 | 1.548 | 24.775 |
| 300 | 0.797 | 41.71 | 32.43 | −15.05 | 59.78 | 1.846 | 25.038 |
| 350 | 0.797 | 41.85 | 32.58 | −15.10 | 60.01 | 2.146 | 25.233 |
| 400 | 0.797 | 41.95 | 32.68 | −15.13 | 60.16 | 2.446 | 25.391 |
| 450 | 0.796 | 42.01 | 32.75 | −15.16 | 60.26 | 2.747 | 25.528 |
| 500 | 0.796 | 42.06 | 32.80 | −15.17 | 60.33 | 3.049 | 25.651 |
| 600 | 0.796 | 42.12 | 32.86 | −15.19 | 60.43 | 3.653 | 25.872 |

Under 30 K the mesh is too coarse for the few modes that count. By 700 K the strain from warming has passed 1.7% in the mean or 3% in one direction, and a theory of first order gives no value.

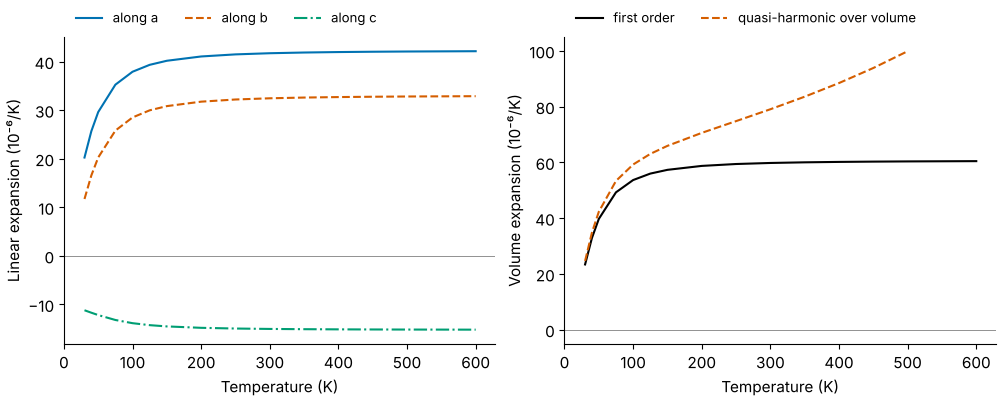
The coefficients of thermal expansion of S6, along the conventional cell's axes to first order (left) and of its volume (right). The first-order curves end before the strain from warming passes 1.7% in the mean or 3% in one direction. The quasi-harmonic curve ends where its least free energy leaves the volumes in the fit, or at 1,000 K.

#### The quasi-harmonic approximation over volume

At each of these volumes the cell's shape and the atoms were relaxed in the static potential, and the phonons were calculated again. Energies are in meV per atom, the static one being measured from the static minimum.

| Change (%) | Volume (Å³/atom) | Static energy | Static pressure (GPa) | Lowest mode (THz) | Mean (THz) | Phonons' free energy at 0 K | 300 K | 600 K | 900 K | In the fit |
| --- | --- | --- | --- | --- | --- | --- | --- | --- | --- | --- |
| 0.0 | 39.461 | 0.00 | 0.000 | 0.09i | 2.358 | 14.63 | −90.25 | −288.94 | −527.99 | yes |
| 1.0 | 39.855 | 0.17 | −0.136 | 0.08i | 2.338 | 14.50 | −90.90 | −290.23 | −529.90 | yes |
| 2.0 | 40.250 | 0.67 | −0.268 | 0.08i | 2.317 | 14.37 | −91.67 | −291.76 | −532.19 | yes |
| 3.5 | 40.842 | 2.00 | −0.454 | 0.08i | 2.287 | 14.19 | −92.78 | −293.94 | −535.47 | yes |
| 5.0 | 41.434 | 4.01 | −0.634 | 0.07i | 2.260 | 14.02 | −93.81 | −296.00 | −538.56 | yes |
| 7.0 | 42.223 | 7.68 | −0.845 | 0.10i | 2.210 | 13.71 | −96.03 | −300.40 | −545.13 | no |
| 9.5 | 43.210 | 13.57 | −1.075 | 0.12i | 2.173 | 13.48 | −97.41 | −303.12 | −549.19 | no |

The scan's 2 volumes below the static one aren't shown, and the fit uses 2 of them.

Modes that are imaginary or under 0.1 THz are left out of the sums, and take their entropy with them. So the fit uses the longest run of volumes round the static one in which a real lowest mode keeps a third of its frequency, the share that is left out changes by under 0.05%, the cell relaxed, and the results lie on smooth curves.

The static energy is fitted by a third-order Birch–Murnaghan curve, which gives the calculated pressures within 0.01 GPa, and the phonons' free energy by a parabola, which misses it at 300 K by at most 0.074 meV per atom. Their sum F is least at the equilibrium volume. There B = V·∂²F/∂V², α = (∂s/∂V)/B with s the entropy, and Cp = Cv + T·V·B·α².

| T (K) | Volume (Å³/atom) | B (GPa) | α volume (10⁻⁶/K) | The same to first order | Cp (J/(K mol of atoms)) |
| --- | --- | --- | --- | --- | --- |
| 0 | 39.6004 | 13.6 | 0.0 | 0.0 | 0.000 |
| 50 | 39.6377 | 13.4 | 42.3 | 39.7 | 16.922 |
| 75 | 39.6854 | 13.2 | 53.3 | 49.2 | 20.285 |
| 100 | 39.7420 | 13.0 | 59.2 | 53.7 | 22.027 |
| 125 | 39.8027 | 12.9 | 63.0 | 56.0 | 23.022 |
| 150 | 39.8670 | 12.7 | 65.9 | 57.3 | 23.642 |
| 200 | 40.0030 | 12.4 | 70.6 | 58.7 | 24.359 |
| 250 | 40.1487 | 12.0 | 74.8 | 59.4 | 24.774 |
| 300 | 40.3034 | 11.7 | 79.0 | 59.8 | 25.069 |
| 350 | 40.4678 | 11.3 | 83.5 | 60.0 | 25.316 |
| 400 | 40.6418 | 11.0 | 88.4 | 60.2 | 25.549 |
| 450 | 40.8275 | 10.6 | 93.8 | 60.3 | 25.788 |
| 500 | 41.0257 | 10.2 | 99.9 | 60.3 | 26.046 |

By 600 K the least free energy has left the volumes in the fit, and no value is given.

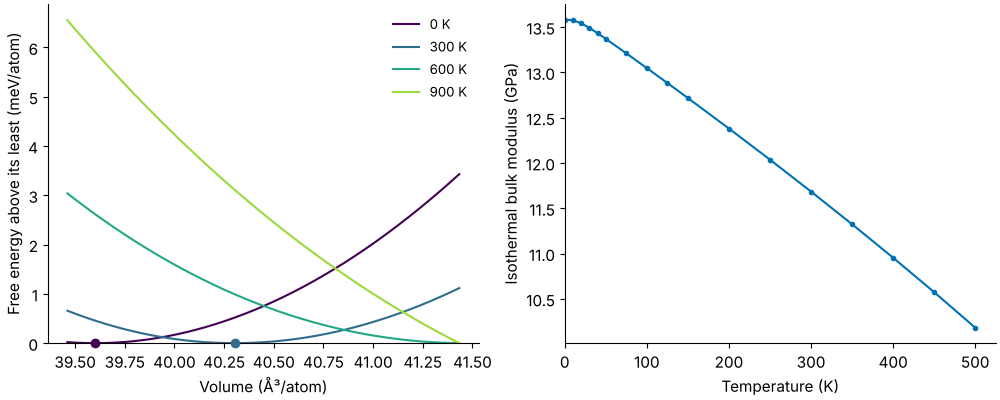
The fitted quasi-harmonic free energy of S6 against volume, each curve measured from its own lowest value, with a dot on each minimum that lies inside the range (left). The bulk modulus is the curvature at the minimum (right). Volumes below the static one aren't shown.

#### Error bars

A repeat of S6 in a supercell of 180 atoms had 0.34% of its interpolated modes imaginary beyond 0.3i THz, so it gives no value, and the results are sensitive to those settings.

The fit over volume was repeated without an outer volume.

| Fit | B (GPa) | α volume (10⁻⁶/K) |
| --- | --- | --- |
| All volumes | 11.68 | 79.04 |
| Without the smallest | 12.24 | 75.99 |
| Without the largest | 10.68 | 93.13 |

The potential was tested against r²SCAN+rVV10 in a cell of 60 atoms of S6, at rest and with every atom moved at random by about 0.06 Å along each axis, one way and then the opposite way. The part of the forces that changes sign is harmonic, and the part that keeps its sign is anharmonic.

| Part | DFT's rms force (eV/Å) | The potential's over DFT's, by least squares | Rms miss |
| --- | --- | --- | --- |
| Harmonic | 0.3733 | 0.89 | 16% |
| Anharmonic | 0.0838 | 0.92 | 26% |

Scaling each set of constants to match DFT gives a further row. The expansion goes as the cubic constants over the square of the harmonic ones, γ as their plain ratio, B as the harmonic ones, and the entropy as −1.5R times their logarithm.

| Value | Source | Arithmetic | Change |
| --- | --- | --- | --- |
| Volume expansion, first order (10⁻⁶/K) | the two theories | 79.04 − 59.78 | 19.26 |
| Volume expansion, first order (10⁻⁶/K) | the overall force ratio to DFT | 59.78 × (0.89²/0.92 − 1) | −8.31 |
| Volume expansion, quasi-harmonic over volume (10⁻⁶/K) | the two theories | 59.78 − 79.04 | −19.26 |
| Volume expansion, quasi-harmonic over volume (10⁻⁶/K) | the fit's range | 93.13 − 79.04 | 14.09 |
| Volume expansion, quasi-harmonic over volume (10⁻⁶/K) | the overall force ratio to DFT | 79.04 × (0.89²/0.92 − 1) | −10.99 |
| Grüneisen parameter, αBV/Cv | the two theories | 19.26 × 0.0133, which is BV/Cv in 10⁶ K | 0.26 |
| Grüneisen parameter, αBV/Cv | the overall force ratio to DFT | 0.80 × (0.89/0.92 − 1) | −0.03 |
| Cp (J/(K mol of atoms)) | the expansion's bar | 2 × 20.98/97.69 × 0.51, which is Cp − Cv; 97.69 is the sum of the principal expansions without their signs | 0.22 |
| Vibrational entropy (J/(K mol of atoms)) | the overall force ratio to DFT | 1.5R × ln 0.89 | −1.45 |
| Static bulk modulus (GPa) | the overall force ratio to DFT | 13.77 × (1/0.89 − 1) | 1.70 |
| Bulk modulus, quasi-harmonic over volume (GPa) | the fit's range | 10.68 − 11.68 | −1.00 |
| Bulk modulus, quasi-harmonic over volume (GPa) | the overall force ratio to DFT | 11.68 × (1/0.89 − 1) | 1.44 |

A value's bar is the root of the sum of the squares of its changes, and at least one in the last place that is printed.

### The polymorph's values

| At 300 K | Value | Error bar | The bar covers |
| --- | --- | --- | --- |
| Volume expansion, first order (10⁻⁶/K) | 59.8 | ±21.0 | the two theories; the overall force ratio to DFT |
| Volume expansion, quasi-harmonic over volume (10⁻⁶/K) | 79.0 | ±26.3 | the two theories; the fit's range; the overall force ratio to DFT |
| Grüneisen parameter, αBV/Cv | 0.80 | ±0.26 | the two theories; the overall force ratio to DFT |
| Cp (J/(K mol of atoms)) | 25.04 | ±0.22 | the expansion's bar |
| Vibrational entropy (J/(K mol of atoms)) | 54.37 | ±1.45 | the overall force ratio to DFT |
| Static bulk modulus (GPa) | 13.8 | ±1.7 | the overall force ratio to DFT |
| Bulk modulus, quasi-harmonic over volume (GPa) | 11.7 | ±1.8 | the fit's range; the overall force ratio to DFT |
| Cp (J/(g K)) | 0.169 | ±0.001 | the expansion's bar |
| Debye temperature of the hot limit, from the mean square frequency (K) | 174 | not calculated | nothing |

The linear expansion of S6 at 300 K, to first order and in 10⁻⁶/K, is:

| Run | Along a | Along b | Along c | Least principal value | Middle | Greatest |
| --- | --- | --- | --- | --- | --- | --- |
| Main | 41.7 | 32.4 | −15.0 | −19.0 | 31.6 | 47.1 |

As a test, six supercells were drawn from the harmonic phonons' own distribution of displacements, with zero-point motion. This is the rms force that the harmonic constants miss in them, as a share of the whole, at the first of 100, 300 and 600 K where it passes 40%. A large share need not shift an element's mean frequency much.

| T (K) | All atoms of S6 | K | As | Po |
| --- | --- | --- | --- | --- |
| 300 | 37% | 39% | 27% | 41% |
| 600 | 55% | 54% | 34% | 60% |

No bar covers anharmonicity beyond the quasi-harmonic level or the functional's error. The test against DFT enters only as overall ratios of the forces in a fixed cell, and strains nothing, so the potential's error can be far over these bars, most of all in the bulk modulus. A repeat of S6 in a supercell of 180 atoms had 0.34% of its interpolated modes imaginary beyond 0.3i THz, so it gives no value, and the results are sensitive to those settings. For these phonons DFT's structure of S6 was relaxed afresh in PET-MAD, which changed it by 4.6% in volume and up to 0.38 Å in an atom's place. The phonons are those of the result, which can differ from the search's structure too. With the force constants interpolated between the supercell's own wave vectors, S6 has imaginary modes down to 0.13i THz, which are left out of any sum that meets them. At q = (1/8, −1/8, −3/8) in the conventional cell's reciprocal axes, interpolation gives 0.13i THz, and a supercell that holds that wave vector gives 0.25 THz. So that mode is an artefact of the interpolation. In S6 55% of the rms force at 600 K isn't harmonic, so its values at that temperature and above are rough. For Po in S6 41% of the rms force isn't harmonic at 300 K, so that element's motion is rough from there. No separate long-range electric term is added to the phonons, so the splitting of longitudinal from transverse optical modes is missing at Γ and rough near it. Values above room temperature assume that the phase survives.



## Thermal conductivity of the lattice of polymorph S6

The potential here is PET-MAD (pet-mad-s v1.6.0), an open one that learned r²SCAN and covers these elements. It has no spin–orbit coupling, and no bar covers that. Po is given a mass of 208.98, and the heat and damage of radioactive decay are left out.

Phonons carry heat in two ways. Each mode travels as a particle until it is scattered, which gives κ = Σ c·v·v·τ/V from its heat capacity c, group velocity v and lifetime τ. Where branches lie closer together than their widths, heat also passes between them like a wave. That second part, the coherence, comes from the terms of the Green–Kubo formula that join two different branches at one wave vector, each weighted by a Lorentzian of their difference in frequency with the sum of their widths. It is negligible in simple crystals, but its share grows with temperature, and it can dominate in large or soft cells. Both need the modes' widths, and so the cubic part of the energy.

### Polymorph S6

The structure (60 atoms in the primitive cell) is at rest in the potential, and its harmonic constants come from a supercell of 300 atoms.

#### How anharmonic it is

Six supercells were drawn at each temperature from the harmonic phonons' own distribution of displacements, with zero-point motion and without modes under 0.3 THz. The measure is the rms of the force that the harmonic constants miss, over the rms of the whole force. Perturbation theory is taken here to be rough where that passes 0.4.

| T (K) | All atoms | K | As | Po |
| --- | --- | --- | --- | --- |
| 100 | 0.214 | 0.235 | 0.167 | 0.238 |
| 300 | 0.368 | 0.387 | 0.272 | 0.411 |
| 600 | 0.545 | 0.536 | 0.336 | 0.604 |

#### Third-order force constants

Each atom of the primitive cell was moved by ±0.03 Å along each axis, together with each atom within 6.90 Å of it, in a supercell of 180 atoms. That took 79,632 supercells. From the force F on a third atom, Φ = −[F(+,+) − F(+,−) − F(−,+) + F(−,−)]/(4h²), where h is the step. The constants were kept for the 41,238 ordered sets of three atoms, the first in the primitive cell, that all lie within that range of one another. They should not depend on the order of the three, and averaging over the orders changed them by 0.39%. They should also sum to zero over any one atom, since moving the whole crystal costs nothing. The cut-off breaks that rule slightly, and restoring it changed them by 2.19%.

#### Widths

A mode decays into two others, or merges with one, at a rate given by the golden rule, and its width is that rate over 2π. The sum runs over a mesh of 96 wave vectors, of which 50 are distinct, with tetrahedra for the conservation of energy. Natural isotopes add a width that doesn't depend on temperature. Widths here are full widths in THz, and a lifetime is τ = 1/(2π × width). These are the optical modes at Γ. The rule fails for a mode that is wider than its frequency, and overstates the isotopes' width in a flat branch. No separate long-range electric term is added to the phonons, so the splitting of longitudinal from transverse optical modes is missing at Γ and rough near it.

| Mode | THz | Width at 100 K | 300 K | 600 K | From isotopes | Lifetime at 300 K (ps) |
| --- | --- | --- | --- | --- | --- | --- |
| 4 | 0.25 | 0.0057 | 0.0176 | 0.0354 | 0.0000 | 9.02 |
| 5 | 0.26 | 0.0056 | 0.0172 | 0.0345 | 0.0000 | 9.24 |
| 6 | 0.44 | 0.0127 | 0.0397 | 0.0796 | 0.0000 | 4.01 |
| 7 | 0.46 | 0.0168 | 0.0523 | 0.1049 | 0.0000 | 3.04 |
| 8 | 0.51 | 0.0193 | 0.0599 | 0.1203 | 0.0000 | 2.65 |
| 9 | 0.51 | 0.0198 | 0.0613 | 0.1230 | 0.0000 | 2.60 |
| 10 | 0.58 | 0.0116 | 0.0359 | 0.0720 | 0.0000 | 4.44 |
| 11 | 0.65 | 0.0340 | 0.1057 | 0.2122 | 0.0000 | 1.51 |
| 12 | 0.67 | 0.0182 | 0.0563 | 0.1130 | 0.0000 | 2.82 |
| 13 | 0.68 | 0.0328 | 0.1016 | 0.2038 | 0.0000 | 1.57 |
| 14 | 0.69 | 0.0182 | 0.0562 | 0.1128 | 0.0000 | 2.83 |
| 15 | 0.72 | 0.0494 | 0.1539 | 0.3088 | 0.0000 | 1.03 |
| 16 | 0.74 | 0.0251 | 0.0778 | 0.1560 | 0.0000 | 2.05 |
| 17 | 0.75 | 0.0242 | 0.0749 | 0.1503 | 0.0000 | 2.12 |
| 18 | 0.77 | 0.0157 | 0.0488 | 0.0978 | 0.0000 | 3.26 |
| 19 | 0.80 | 0.0150 | 0.0463 | 0.0929 | 0.0000 | 3.44 |
| 20 | 0.81 | 0.0198 | 0.0611 | 0.1225 | 0.0000 | 2.60 |
| 21 | 0.83 | 0.0148 | 0.0458 | 0.0919 | 0.0000 | 3.47 |
| 22 | 0.84 | 0.0191 | 0.0592 | 0.1189 | 0.0000 | 2.69 |
| 23 | 0.87 | 0.0169 | 0.0525 | 0.1053 | 0.0000 | 3.03 |
| 24 | 0.88 | 0.0235 | 0.0725 | 0.1454 | 0.0000 | 2.20 |
| 25 | 0.90 | 0.0215 | 0.0664 | 0.1331 | 0.0000 | 2.40 |
| 26 | 0.93 | 0.0344 | 0.1061 | 0.2128 | 0.0000 | 1.50 |
| 27 | 0.93 | 0.0224 | 0.0691 | 0.1387 | 0.0000 | 2.30 |
| 28 | 0.94 | 0.0246 | 0.0761 | 0.1527 | 0.0000 | 2.09 |
| 29 | 0.97 | 0.0447 | 0.1385 | 0.2779 | 0.0000 | 1.15 |
| 30 | 0.99 | 0.0366 | 0.1136 | 0.2279 | 0.0000 | 1.40 |
| 31 | 1.01 | 0.0288 | 0.0887 | 0.1779 | 0.0000 | 1.79 |
| 32 | 1.01 | 0.0293 | 0.0908 | 0.1821 | 0.0000 | 1.75 |
| 33 | 1.05 | 0.0316 | 0.0983 | 0.1972 | 0.0000 | 1.62 |
| 34 | 1.08 | 0.0257 | 0.0794 | 0.1592 | 0.0000 | 2.00 |
| 35 | 1.09 | 0.0208 | 0.0642 | 0.1288 | 0.0000 | 2.48 |
| 36 | 1.14 | 0.0355 | 0.1103 | 0.2214 | 0.0000 | 1.44 |
| 37 | 1.14 | 0.0328 | 0.1027 | 0.2062 | 0.0000 | 1.55 |
| 38 | 1.15 | 0.0456 | 0.1401 | 0.2808 | 0.0000 | 1.14 |
| 39 | 1.16 | 0.0734 | 0.2265 | 0.4543 | 0.0000 | 0.703 |
| 40 | 1.20 | 0.0470 | 0.1451 | 0.2910 | 0.0000 | 1.10 |
| 41 | 1.24 | 0.0728 | 0.2240 | 0.4491 | 0.0000 | 0.710 |
| 42 | 1.25 | 0.0632 | 0.1947 | 0.3904 | 0.0000 | 0.817 |
| 43 | 1.28 | 0.0408 | 0.1258 | 0.2522 | 0.0000 | 1.27 |
| 44 | 1.31 | 0.0402 | 0.1233 | 0.2471 | 0.0000 | 1.29 |
| 45 | 1.32 | 0.0445 | 0.1364 | 0.2735 | 0.0000 | 1.17 |
| 46 | 1.33 | 0.0382 | 0.1175 | 0.2356 | 0.0000 | 1.35 |
| 47 | 1.35 | 0.0438 | 0.1349 | 0.2704 | 0.0000 | 1.18 |
| 48 | 1.36 | 0.0431 | 0.1324 | 0.2654 | 0.0000 | 1.20 |
| 49 | 1.37 | 0.0450 | 0.1384 | 0.2775 | 0.0000 | 1.15 |
| 50 | 1.37 | 0.0328 | 0.1003 | 0.2010 | 0.0000 | 1.59 |
| 51 | 1.40 | 0.0410 | 0.1254 | 0.2512 | 0.0000 | 1.27 |
| 52 | 1.41 | 0.0409 | 0.1260 | 0.2526 | 0.0000 | 1.26 |
| 53 | 1.41 | 0.0381 | 0.1169 | 0.2343 | 0.0000 | 1.36 |
| 54 | 1.42 | 0.0239 | 0.0740 | 0.1484 | 0.0000 | 2.15 |
| 55 | 1.43 | 0.0370 | 0.1135 | 0.2274 | 0.0000 | 1.40 |
| 56 | 1.45 | 0.0386 | 0.1182 | 0.2370 | 0.0000 | 1.35 |
| 57 | 1.45 | 0.0419 | 0.1286 | 0.2577 | 0.0000 | 1.24 |
| 58 | 1.47 | 0.0330 | 0.1023 | 0.2053 | 0.0000 | 1.56 |
| 59 | 1.48 | 0.0333 | 0.1024 | 0.2054 | 0.0000 | 1.55 |
| 60 | 1.49 | 0.0446 | 0.1380 | 0.2769 | 0.0001 | 1.15 |
| 61 | 1.52 | 0.0418 | 0.1273 | 0.2551 | 0.0000 | 1.25 |
| 62 | 1.54 | 0.0345 | 0.1070 | 0.2147 | 0.0000 | 1.49 |
| 63 | 1.55 | 0.0401 | 0.1227 | 0.2460 | 0.0000 | 1.30 |
| 64 | 1.58 | 0.0456 | 0.1390 | 0.2784 | 0.0000 | 1.14 |
| 65 | 1.59 | 0.0362 | 0.1111 | 0.2228 | 0.0000 | 1.43 |
| 66 | 1.61 | 0.0659 | 0.2005 | 0.4016 | 0.0000 | 0.794 |
| 67 | 1.62 | 0.0409 | 0.1250 | 0.2505 | 0.0000 | 1.27 |
| 68 | 1.63 | 0.0455 | 0.1384 | 0.2772 | 0.0000 | 1.15 |
| 69 | 1.64 | 0.0411 | 0.1248 | 0.2499 | 0.0000 | 1.28 |
| 70 | 1.65 | 0.0416 | 0.1263 | 0.2528 | 0.0000 | 1.26 |
| 71 | 1.66 | 0.0398 | 0.1213 | 0.2431 | 0.0001 | 1.31 |
| 72 | 1.68 | 0.0570 | 0.1734 | 0.3472 | 0.0000 | 0.918 |
| 73 | 1.69 | 0.0467 | 0.1417 | 0.2837 | 0.0000 | 1.12 |
| 74 | 1.72 | 0.0350 | 0.1063 | 0.2129 | 0.0000 | 1.50 |
| 75 | 1.72 | 0.0389 | 0.1178 | 0.2358 | 0.0000 | 1.35 |
| 76 | 1.75 | 0.0367 | 0.1111 | 0.2224 | 0.0001 | 1.43 |
| 77 | 1.76 | 0.0297 | 0.0897 | 0.1796 | 0.0000 | 1.77 |
| 78 | 1.78 | 0.0385 | 0.1162 | 0.2325 | 0.0000 | 1.37 |
| 79 | 1.80 | 0.0383 | 0.1161 | 0.2325 | 0.0000 | 1.37 |
| 80 | 1.80 | 0.0535 | 0.1619 | 0.3241 | 0.0001 | 0.983 |
| 81 | 1.80 | 0.0551 | 0.1663 | 0.3328 | 0.0000 | 0.957 |
| 82 | 1.82 | 0.0515 | 0.1552 | 0.3105 | 0.0000 | 1.03 |
| 83 | 1.83 | 0.0403 | 0.1222 | 0.2448 | 0.0000 | 1.30 |
| 84 | 1.85 | 0.0562 | 0.1696 | 0.3394 | 0.0001 | 0.938 |
| 85 | 1.86 | 0.0451 | 0.1364 | 0.2731 | 0.0000 | 1.17 |
| 86 | 1.89 | 0.0473 | 0.1429 | 0.2861 | 0.0000 | 1.11 |
| 87 | 1.90 | 0.0398 | 0.1205 | 0.2412 | 0.0000 | 1.32 |
| 88 | 1.90 | 0.0436 | 0.1317 | 0.2637 | 0.0000 | 1.21 |
| 89 | 1.91 | 0.0288 | 0.0866 | 0.1733 | 0.0000 | 1.84 |
| 90 | 1.92 | 0.0281 | 0.0844 | 0.1689 | 0.0000 | 1.88 |
| 91 | 1.93 | 0.0395 | 0.1183 | 0.2366 | 0.0000 | 1.34 |
| 92 | 1.94 | 0.0482 | 0.1452 | 0.2905 | 0.0001 | 1.10 |
| 93 | 1.97 | 0.0484 | 0.1455 | 0.2910 | 0.0000 | 1.09 |
| 94 | 1.98 | 0.0540 | 0.1636 | 0.3275 | 0.0001 | 0.972 |
| 95 | 2.01 | 0.0692 | 0.2098 | 0.4201 | 0.0003 | 0.758 |
| 96 | 2.01 | 0.0601 | 0.1819 | 0.3641 | 0.0001 | 0.874 |
| 97 | 2.02 | 0.0819 | 0.2483 | 0.4970 | 0.0003 | 0.640 |
| 98 | 2.03 | 0.0459 | 0.1384 | 0.2770 | 0.0001 | 1.15 |
| 99 | 2.04 | 0.0572 | 0.1730 | 0.3462 | 0.0002 | 0.919 |
| 100 | 2.05 | 0.0520 | 0.1577 | 0.3157 | 0.0003 | 1.01 |
| 101 | 2.06 | 0.0476 | 0.1465 | 0.2937 | 0.0002 | 1.09 |
| 102 | 2.06 | 0.0510 | 0.1535 | 0.3072 | 0.0001 | 1.04 |
| 103 | 2.09 | 0.0528 | 0.1584 | 0.3169 | 0.0001 | 1.00 |
| 104 | 2.10 | 0.0473 | 0.1422 | 0.2844 | 0.0000 | 1.12 |
| 105 | 2.10 | 0.0553 | 0.1677 | 0.3357 | 0.0002 | 0.948 |
| 106 | 2.11 | 0.0741 | 0.2233 | 0.4469 | 0.0001 | 0.712 |
| 107 | 2.13 | 0.0631 | 0.1895 | 0.3792 | 0.0001 | 0.839 |
| 108 | 2.15 | 0.0574 | 0.1737 | 0.3478 | 0.0003 | 0.915 |
| 109 | 2.16 | 0.0709 | 0.2132 | 0.4266 | 0.0002 | 0.746 |
| 110 | 2.19 | 0.0769 | 0.2297 | 0.4594 | 0.0001 | 0.692 |
| 111 | 2.20 | 0.0674 | 0.2011 | 0.4020 | 0.0000 | 0.791 |
| 112 | 2.21 | 0.0606 | 0.1817 | 0.3634 | 0.0002 | 0.875 |
| 113 | 2.22 | 0.0672 | 0.2012 | 0.4023 | 0.0003 | 0.790 |
| 114 | 2.26 | 0.0642 | 0.1928 | 0.3857 | 0.0004 | 0.823 |
| 115 | 2.27 | 0.0851 | 0.2563 | 0.5128 | 0.0004 | 0.620 |
| 116 | 2.31 | 0.0767 | 0.2310 | 0.4622 | 0.0009 | 0.686 |
| 117 | 2.31 | 0.0771 | 0.2321 | 0.4644 | 0.0007 | 0.684 |
| 118 | 2.34 | 0.0962 | 0.2851 | 0.5696 | 0.0002 | 0.558 |
| 119 | 2.37 | 0.0952 | 0.2823 | 0.5641 | 0.0003 | 0.563 |
| 120 | 2.40 | 0.1056 | 0.3141 | 0.6277 | 0.0004 | 0.506 |
| 121 | 2.40 | 0.0738 | 0.2214 | 0.4429 | 0.0006 | 0.717 |
| 122 | 2.41 | 0.0871 | 0.2587 | 0.5170 | 0.0002 | 0.615 |
| 123 | 2.47 | 0.0892 | 0.2687 | 0.5377 | 0.0030 | 0.586 |
| 124 | 2.48 | 0.0867 | 0.2598 | 0.5197 | 0.0004 | 0.612 |
| 125 | 2.53 | 0.0881 | 0.2652 | 0.5307 | 0.0016 | 0.596 |
| 126 | 2.64 | 0.0791 | 0.2336 | 0.4664 | 0.0026 | 0.674 |
| 127 | 2.64 | 0.0909 | 0.2711 | 0.5419 | 0.0079 | 0.571 |
| 128 | 2.72 | 0.1106 | 0.3307 | 0.6613 | 0.0092 | 0.468 |
| 129 | 2.78 | 0.1546 | 0.4575 | 0.9138 | 0.0711 | 0.301 |
| 130 | 2.80 | 0.1595 | 0.4695 | 0.9374 | 0.0660 | 0.297 |
| 131 | 2.86 | 0.1045 | 0.3101 | 0.6196 | 0.0170 | 0.487 |
| 132 | 2.88 | 0.0804 | 0.2381 | 0.4755 | 0.0195 | 0.618 |
| 133 | 2.89 | 0.1440 | 0.4265 | 0.8521 | 0.0212 | 0.355 |
| 134 | 2.93 | 0.0593 | 0.1747 | 0.3488 | 0.0210 | 0.813 |
| 135 | 2.94 | 0.0642 | 0.1889 | 0.3772 | 0.0191 | 0.765 |
| 136 | 2.97 | 0.0530 | 0.1556 | 0.3105 | 0.0084 | 0.970 |
| 137 | 2.98 | 0.0566 | 0.1662 | 0.3318 | 0.0284 | 0.818 |
| 138 | 3.03 | 0.0738 | 0.2155 | 0.4298 | 0.0112 | 0.702 |
| 139 | 3.24 | 0.1705 | 0.4940 | 0.9847 | 0.0000 | 0.322 |
| 140 | 3.27 | 0.1369 | 0.3967 | 0.7907 | 0.0000 | 0.401 |
| 141 | 3.34 | 0.1077 | 0.3115 | 0.6208 | 0.0087 | 0.497 |
| 142 | 3.35 | 0.1141 | 0.3295 | 0.6565 | 0.0269 | 0.447 |
| 143 | 3.36 | 0.0873 | 0.2529 | 0.5041 | 0.0555 | 0.516 |
| 144 | 3.38 | 0.0955 | 0.2761 | 0.5503 | 0.0239 | 0.530 |
| 145 | 3.38 | 0.1115 | 0.3219 | 0.6414 | 0.0699 | 0.406 |
| 146 | 3.40 | 0.0849 | 0.2453 | 0.4889 | 0.2250 | 0.338 |
| 147 | 3.50 | 0.1403 | 0.4060 | 0.8092 | 0.1609 | 0.281 |
| 148 | 3.53 | 0.1550 | 0.4479 | 0.8926 | 0.1697 | 0.258 |
| 149 | 4.03 | 0.1342 | 0.3834 | 0.7631 | 0.0000 | 0.415 |
| 150 | 4.15 | 0.0794 | 0.2268 | 0.4515 | 0.0000 | 0.702 |
| 151 | 4.31 | 0.0157 | 0.0473 | 0.0947 | 0.0000 | 3.36 |
| 152 | 4.32 | 0.0155 | 0.0464 | 0.0929 | 0.0000 | 3.43 |
| 153 | 4.33 | 0.0165 | 0.0498 | 0.0998 | 0.0000 | 3.19 |
| 154 | 4.35 | 0.0170 | 0.0513 | 0.1027 | 0.0000 | 3.10 |
| 155 | 4.39 | 0.0146 | 0.0443 | 0.0888 | 0.0000 | 3.59 |
| 156 | 4.44 | 0.0169 | 0.0511 | 0.1023 | 0.0000 | 3.12 |
| 157 | 4.46 | 0.0172 | 0.0524 | 0.1049 | 0.0000 | 3.04 |
| 158 | 4.52 | 0.0185 | 0.0577 | 0.1161 | 0.0000 | 2.76 |
| 159 | 4.55 | 0.0220 | 0.0714 | 0.1442 | 0.0000 | 2.23 |
| 160 | 4.57 | 0.0212 | 0.0695 | 0.1404 | 0.0000 | 2.29 |
| 161 | 4.65 | 0.0141 | 0.0422 | 0.0845 | 0.0000 | 3.77 |
| 162 | 4.69 | 0.0139 | 0.0411 | 0.0820 | 0.0000 | 3.88 |
| 163 | 4.94 | 0.0223 | 0.0645 | 0.1286 | 0.0011 | 2.43 |
| 164 | 5.03 | 0.0182 | 0.0551 | 0.1103 | 0.0000 | 2.89 |
| 165 | 5.05 | 0.0163 | 0.0489 | 0.0978 | 0.0000 | 3.25 |
| 166 | 5.15 | 0.0158 | 0.0479 | 0.0960 | 0.0000 | 3.32 |
| 167 | 5.15 | 0.0141 | 0.0427 | 0.0854 | 0.0000 | 3.73 |
| 168 | 5.16 | 0.0161 | 0.0485 | 0.0971 | 0.0000 | 3.28 |
| 169 | 5.17 | 0.0163 | 0.0488 | 0.0977 | 0.0000 | 3.26 |
| 170 | 5.18 | 0.0174 | 0.0521 | 0.1044 | 0.0000 | 3.05 |
| 171 | 5.21 | 0.0151 | 0.0444 | 0.0887 | 0.0000 | 3.58 |
| 172 | 5.23 | 0.0154 | 0.0452 | 0.0902 | 0.0000 | 3.52 |
| 173 | 5.25 | 0.0144 | 0.0419 | 0.0835 | 0.0000 | 3.80 |
| 174 | 5.27 | 0.0183 | 0.0522 | 0.1039 | 0.0000 | 3.05 |
| 175 | 6.65 | 0.0374 | 0.0986 | 0.1945 | 0.0000 | 1.61 |
| 176 | 6.67 | 0.0428 | 0.1126 | 0.2221 | 0.0000 | 1.41 |
| 177 | 6.69 | 0.0363 | 0.0959 | 0.1892 | 0.0000 | 1.66 |
| 178 | 6.71 | 0.0308 | 0.0811 | 0.1600 | 0.0000 | 1.96 |
| 179 | 6.71 | 0.0289 | 0.0761 | 0.1502 | 0.0000 | 2.09 |
| 180 | 7.46 | 0.0071 | 0.0179 | 0.0351 | 0.0000 | 8.90 |

Over the whole mesh at 300 K, with the branches numbered by frequency and the means weighted by heat capacity:

| Branch | Mean THz | Heat capacity (kJ/(m³ K)) | Mean speed (km/s) | Mean width (THz) | Particle conductivity (mW/(m K)) |
| --- | --- | --- | --- | --- | --- |
| 1 | 0.33 | 5.4 | 1.515 | 0.0354 | 25.0 |
| 2 | 0.43 | 5.8 | 0.906 | 0.0476 | 11.9 |
| 3 | 0.48 | 5.8 | 0.872 | 0.0488 | 12.5 |
| 4 | 0.50 | 5.8 | 0.824 | 0.0539 | 6.6 |
| 5 | 0.54 | 5.8 | 0.703 | 0.0496 | 5.9 |
| 6 | 0.57 | 5.8 | 0.594 | 0.0551 | 3.2 |
| 7 | 0.59 | 5.8 | 0.588 | 0.0537 | 3.8 |
| 8 | 0.62 | 5.8 | 0.568 | 0.0565 | 2.4 |
| 9 | 0.64 | 5.8 | 0.422 | 0.0524 | 1.3 |
| 10 | 0.66 | 5.8 | 0.452 | 0.0570 | 1.6 |
| 11 | 0.68 | 5.8 | 0.502 | 0.0643 | 2.0 |
| 12 | 0.71 | 5.8 | 0.480 | 0.0678 | 1.8 |
| 13 | 0.74 | 5.8 | 0.390 | 0.0756 | 0.8 |
| 14 | 0.76 | 5.8 | 0.456 | 0.0795 | 1.4 |
| 15 | 0.78 | 5.8 | 0.358 | 0.0808 | 0.7 |
| 16 | 0.80 | 5.8 | 0.430 | 0.0798 | 1.3 |
| 17 | 0.82 | 5.8 | 0.330 | 0.0832 | 0.7 |
| 18 | 0.84 | 5.8 | 0.312 | 0.0848 | 0.4 |
| 19 | 0.86 | 5.8 | 0.270 | 0.0861 | 0.4 |
| 20 | 0.87 | 5.8 | 0.253 | 0.0784 | 0.3 |
| 21 | 0.89 | 5.8 | 0.294 | 0.0823 | 0.4 |
| 22 | 0.90 | 5.8 | 0.274 | 0.0836 | 0.3 |
| 23 | 0.92 | 5.8 | 0.298 | 0.0825 | 0.4 |
| 24 | 0.93 | 5.8 | 0.301 | 0.0840 | 0.4 |
| 25 | 0.95 | 5.8 | 0.299 | 0.0913 | 0.4 |
| 26 | 0.96 | 5.8 | 0.286 | 0.0912 | 0.3 |
| 27 | 0.98 | 5.8 | 0.284 | 0.0952 | 0.3 |
| 28 | 0.99 | 5.8 | 0.286 | 0.0955 | 0.3 |
| 29 | 1.01 | 5.8 | 0.348 | 0.0993 | 0.5 |
| 30 | 1.03 | 5.8 | 0.315 | 0.1010 | 0.4 |
| 31 | 1.05 | 5.8 | 0.304 | 0.1006 | 0.4 |
| 32 | 1.07 | 5.8 | 0.281 | 0.1077 | 0.3 |
| 33 | 1.08 | 5.8 | 0.249 | 0.1073 | 0.2 |
| 34 | 1.10 | 5.8 | 0.236 | 0.1083 | 0.2 |
| 35 | 1.12 | 5.8 | 0.249 | 0.1163 | 0.2 |
| 36 | 1.14 | 5.8 | 0.257 | 0.1183 | 0.3 |
| 37 | 1.15 | 5.8 | 0.244 | 0.1208 | 0.2 |
| 38 | 1.17 | 5.8 | 0.254 | 0.1259 | 0.2 |
| 39 | 1.19 | 5.8 | 0.254 | 0.1220 | 0.2 |
| 40 | 1.21 | 5.8 | 0.266 | 0.1223 | 0.2 |
| 41 | 1.22 | 5.8 | 0.292 | 0.1293 | 0.3 |
| 42 | 1.25 | 5.8 | 0.253 | 0.1248 | 0.2 |
| 43 | 1.26 | 5.8 | 0.230 | 0.1228 | 0.2 |
| 44 | 1.28 | 5.8 | 0.230 | 0.1238 | 0.2 |
| 45 | 1.30 | 5.8 | 0.211 | 0.1172 | 0.2 |
| 46 | 1.31 | 5.8 | 0.233 | 0.1215 | 0.2 |
| 47 | 1.33 | 5.8 | 0.216 | 0.1239 | 0.2 |
| 48 | 1.34 | 5.8 | 0.246 | 0.1225 | 0.2 |
| 49 | 1.35 | 5.8 | 0.211 | 0.1189 | 0.1 |
| 50 | 1.37 | 5.8 | 0.227 | 0.1173 | 0.2 |
| 51 | 1.38 | 5.8 | 0.209 | 0.1146 | 0.2 |
| 52 | 1.39 | 5.8 | 0.248 | 0.1189 | 0.2 |
| 53 | 1.41 | 5.8 | 0.246 | 0.1179 | 0.2 |
| 54 | 1.42 | 5.8 | 0.209 | 0.1140 | 0.1 |
| 55 | 1.43 | 5.8 | 0.239 | 0.1159 | 0.2 |
| 56 | 1.45 | 5.8 | 0.201 | 0.1207 | 0.1 |
| 57 | 1.46 | 5.8 | 0.226 | 0.1203 | 0.2 |
| 58 | 1.47 | 5.8 | 0.256 | 0.1231 | 0.2 |
| 59 | 1.49 | 5.8 | 0.232 | 0.1214 | 0.2 |
| 60 | 1.50 | 5.8 | 0.209 | 0.1242 | 0.2 |
| 61 | 1.51 | 5.8 | 0.195 | 0.1266 | 0.1 |
| 62 | 1.53 | 5.8 | 0.215 | 0.1219 | 0.2 |
| 63 | 1.54 | 5.8 | 0.255 | 0.1268 | 0.2 |
| 64 | 1.56 | 5.8 | 0.261 | 0.1268 | 0.2 |
| 65 | 1.57 | 5.8 | 0.225 | 0.1257 | 0.2 |
| 66 | 1.59 | 5.8 | 0.230 | 0.1272 | 0.2 |
| 67 | 1.60 | 5.8 | 0.229 | 0.1270 | 0.2 |
| 68 | 1.62 | 5.8 | 0.212 | 0.1307 | 0.1 |
| 69 | 1.63 | 5.8 | 0.233 | 0.1239 | 0.2 |
| 70 | 1.64 | 5.8 | 0.195 | 0.1282 | 0.1 |
| 71 | 1.66 | 5.8 | 0.231 | 0.1273 | 0.2 |
| 72 | 1.67 | 5.8 | 0.221 | 0.1278 | 0.2 |
| 73 | 1.68 | 5.8 | 0.209 | 0.1250 | 0.1 |
| 74 | 1.70 | 5.8 | 0.220 | 0.1192 | 0.2 |
| 75 | 1.71 | 5.8 | 0.208 | 0.1231 | 0.2 |
| 76 | 1.73 | 5.8 | 0.196 | 0.1227 | 0.1 |
| 77 | 1.74 | 5.8 | 0.226 | 0.1269 | 0.2 |
| 78 | 1.76 | 5.8 | 0.170 | 0.1253 | 0.1 |
| 79 | 1.77 | 5.8 | 0.212 | 0.1285 | 0.1 |
| 80 | 1.78 | 5.8 | 0.213 | 0.1290 | 0.1 |
| 81 | 1.80 | 5.8 | 0.208 | 0.1281 | 0.1 |
| 82 | 1.81 | 5.8 | 0.177 | 0.1290 | 0.1 |
| 83 | 1.82 | 5.8 | 0.185 | 0.1258 | 0.1 |
| 84 | 1.84 | 5.8 | 0.179 | 0.1263 | 0.1 |
| 85 | 1.85 | 5.8 | 0.193 | 0.1242 | 0.1 |
| 86 | 1.86 | 5.8 | 0.158 | 0.1253 | 0.1 |
| 87 | 1.87 | 5.8 | 0.205 | 0.1295 | 0.1 |
| 88 | 1.88 | 5.8 | 0.190 | 0.1305 | 0.1 |
| 89 | 1.90 | 5.8 | 0.176 | 0.1329 | 0.1 |
| 90 | 1.91 | 5.8 | 0.170 | 0.1427 | 0.1 |
| 91 | 1.92 | 5.8 | 0.191 | 0.1485 | 0.1 |
| 92 | 1.93 | 5.8 | 0.173 | 0.1575 | 0.1 |
| 93 | 1.95 | 5.8 | 0.177 | 0.1539 | 0.1 |
| 94 | 1.96 | 5.8 | 0.193 | 0.1591 | 0.1 |
| 95 | 1.98 | 5.8 | 0.188 | 0.1738 | 0.1 |
| 96 | 1.99 | 5.8 | 0.180 | 0.1721 | 0.1 |
| 97 | 2.00 | 5.8 | 0.178 | 0.1769 | 0.1 |
| 98 | 2.02 | 5.8 | 0.182 | 0.1886 | 0.1 |
| 99 | 2.03 | 5.8 | 0.183 | 0.1822 | 0.1 |
| 100 | 2.04 | 5.8 | 0.178 | 0.1898 | 0.1 |
| 101 | 2.06 | 5.8 | 0.155 | 0.1837 | 0.1 |
| 102 | 2.07 | 5.8 | 0.149 | 0.1828 | 0.1 |
| 103 | 2.08 | 5.8 | 0.177 | 0.1826 | 0.1 |
| 104 | 2.09 | 5.8 | 0.158 | 0.1757 | 0.1 |
| 105 | 2.11 | 5.8 | 0.165 | 0.1680 | 0.1 |
| 106 | 2.12 | 5.8 | 0.138 | 0.1738 | 0.0 |
| 107 | 2.13 | 5.8 | 0.159 | 0.1822 | 0.1 |
| 108 | 2.15 | 5.8 | 0.201 | 0.1839 | 0.1 |
| 109 | 2.17 | 5.8 | 0.201 | 0.1934 | 0.1 |
| 110 | 2.19 | 5.8 | 0.145 | 0.2093 | 0.0 |
| 111 | 2.20 | 5.8 | 0.173 | 0.2078 | 0.1 |
| 112 | 2.22 | 5.8 | 0.187 | 0.2210 | 0.1 |
| 113 | 2.24 | 5.8 | 0.191 | 0.2310 | 0.1 |
| 114 | 2.25 | 5.8 | 0.169 | 0.2401 | 0.0 |
| 115 | 2.27 | 5.8 | 0.208 | 0.2444 | 0.1 |
| 116 | 2.30 | 5.8 | 0.215 | 0.2385 | 0.1 |
| 117 | 2.32 | 5.8 | 0.200 | 0.2428 | 0.1 |
| 118 | 2.34 | 5.8 | 0.177 | 0.2575 | 0.0 |
| 119 | 2.36 | 5.8 | 0.175 | 0.2545 | 0.1 |
| 120 | 2.38 | 5.8 | 0.189 | 0.2600 | 0.1 |
| 121 | 2.40 | 5.8 | 0.122 | 0.2551 | 0.0 |
| 122 | 2.42 | 5.8 | 0.217 | 0.2393 | 0.1 |
| 123 | 2.45 | 5.8 | 0.209 | 0.2407 | 0.1 |
| 124 | 2.48 | 5.8 | 0.163 | 0.2587 | 0.0 |
| 125 | 2.52 | 5.8 | 0.233 | 0.2389 | 0.1 |
| 126 | 2.58 | 5.7 | 0.336 | 0.2525 | 0.2 |
| 127 | 2.64 | 5.7 | 0.135 | 0.2843 | 0.0 |
| 128 | 2.71 | 5.7 | 0.062 | 0.3272 | 0.0 |
| 129 | 2.78 | 5.7 | 0.024 | 0.5637 | 0.0 |
| 130 | 2.80 | 5.7 | 0.036 | 0.4899 | 0.0 |
| 131 | 2.86 | 5.7 | 0.054 | 0.3568 | 0.0 |
| 132 | 2.88 | 5.7 | 0.047 | 0.3738 | 0.0 |
| 133 | 2.89 | 5.7 | 0.047 | 0.3447 | 0.0 |
| 134 | 2.92 | 5.7 | 0.047 | 0.2054 | 0.0 |
| 135 | 2.95 | 5.7 | 0.029 | 0.2049 | 0.0 |
| 136 | 2.98 | 5.7 | 0.040 | 0.2065 | 0.0 |
| 137 | 3.00 | 5.7 | 0.044 | 0.1981 | 0.0 |
| 138 | 3.03 | 5.7 | 0.057 | 0.2137 | 0.0 |
| 139 | 3.23 | 5.7 | 0.024 | 0.5792 | 0.0 |
| 140 | 3.26 | 5.7 | 0.030 | 0.4752 | 0.0 |
| 141 | 3.32 | 5.7 | 0.035 | 0.3503 | 0.0 |
| 142 | 3.33 | 5.7 | 0.039 | 0.3278 | 0.0 |
| 143 | 3.35 | 5.7 | 0.038 | 0.3270 | 0.0 |
| 144 | 3.36 | 5.7 | 0.033 | 0.3450 | 0.0 |
| 145 | 3.37 | 5.7 | 0.033 | 0.3236 | 0.0 |
| 146 | 3.39 | 5.7 | 0.031 | 0.3481 | 0.0 |
| 147 | 3.48 | 5.7 | 0.040 | 0.4631 | 0.0 |
| 148 | 3.52 | 5.7 | 0.037 | 0.5410 | 0.0 |
| 149 | 4.05 | 5.6 | 0.128 | 0.3828 | 0.0 |
| 150 | 4.12 | 5.6 | 0.123 | 0.2906 | 0.0 |
| 151 | 4.31 | 5.6 | 0.027 | 0.0486 | 0.0 |
| 152 | 4.32 | 5.6 | 0.032 | 0.0505 | 0.0 |
| 153 | 4.34 | 5.6 | 0.033 | 0.0517 | 0.0 |
| 154 | 4.35 | 5.6 | 0.026 | 0.0553 | 0.0 |
| 155 | 4.41 | 5.6 | 0.034 | 0.0494 | 0.0 |
| 156 | 4.44 | 5.6 | 0.049 | 0.0476 | 0.0 |
| 157 | 4.47 | 5.6 | 0.047 | 0.0509 | 0.0 |
| 158 | 4.52 | 5.6 | 0.031 | 0.0552 | 0.0 |
| 159 | 4.55 | 5.6 | 0.022 | 0.0657 | 0.0 |
| 160 | 4.56 | 5.6 | 0.042 | 0.0689 | 0.0 |
| 161 | 4.66 | 5.6 | 0.038 | 0.0444 | 0.0 |
| 162 | 4.71 | 5.6 | 0.050 | 0.0408 | 0.0 |
| 163 | 4.94 | 5.5 | 0.013 | 0.0695 | 0.0 |
| 164 | 5.03 | 5.5 | 0.014 | 0.0517 | 0.0 |
| 165 | 5.06 | 5.5 | 0.022 | 0.0476 | 0.0 |
| 166 | 5.16 | 5.5 | 0.029 | 0.0434 | 0.0 |
| 167 | 5.16 | 5.5 | 0.026 | 0.0433 | 0.0 |
| 168 | 5.17 | 5.5 | 0.030 | 0.0447 | 0.0 |
| 169 | 5.18 | 5.5 | 0.032 | 0.0447 | 0.0 |
| 170 | 5.19 | 5.5 | 0.040 | 0.0450 | 0.0 |
| 171 | 5.23 | 5.5 | 0.031 | 0.0443 | 0.0 |
| 172 | 5.24 | 5.5 | 0.023 | 0.0462 | 0.0 |
| 173 | 5.26 | 5.5 | 0.021 | 0.0453 | 0.0 |
| 174 | 5.30 | 5.5 | 0.077 | 0.0619 | 0.0 |
| 175 | 6.66 | 5.3 | 0.021 | 0.0971 | 0.0 |
| 176 | 6.67 | 5.3 | 0.007 | 0.1071 | 0.0 |
| 177 | 6.69 | 5.3 | 0.010 | 0.0882 | 0.0 |
| 178 | 6.71 | 5.3 | 0.009 | 0.0760 | 0.0 |
| 179 | 6.71 | 5.3 | 0.010 | 0.0760 | 0.0 |
| 180 | 7.47 | 5.2 | 0.031 | 0.0218 | 0.0 |

The heat capacity comes to 1.03 MJ/(m³ K), and the last column to 0.101 W/(m K). The mean mode moves at 0.20 km/s and has a width of 0.15 THz, against a mean spacing between branches of 7.48/180 = 0.042 THz. Weighted by the particle conductivity, the median speed is 1.19 km/s, the median lifetime 3.7 ps and the median mean free path 5.6 nm.

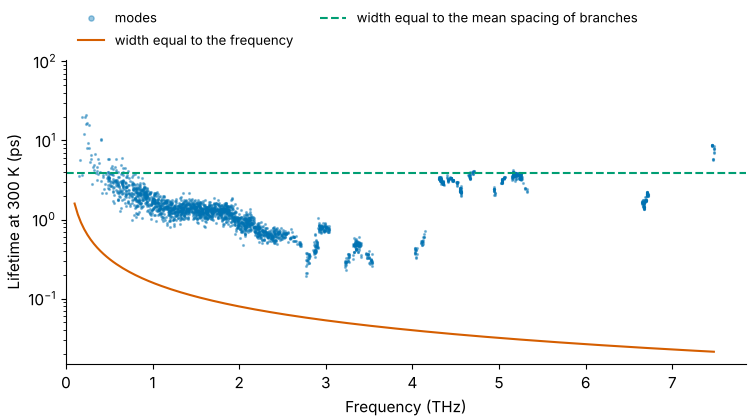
The lifetimes at 300 K of 2,500 modes of S6, picked at random from the mesh's distinct wave vectors. Modes below the dashed line overlap their neighbours, as do some above it where branches crowd. Below the solid line a mode would hardly oscillate, and none of those drawn lies there.

#### The conductivity

Conductivities are in W/(m K). x, y and z are the Cartesian axes in which the conventional cell's unit vectors are a = (0.999, 0.012, −0.035), b = (0.203, 0.979, −0.026), c = (−0.013, 0.018, 1.000).

| T (K) | xx | yy | zz | yz | xz | xy | Mean as particles | Mean between branches | Mean in total | Width ÷ frequency, capped at 100%, mean by heat capacity |
| --- | --- | --- | --- | --- | --- | --- | --- | --- | --- | --- |
| 50 | 0.733 | 0.757 | 1.017 | 0.391 | −0.145 | −0.245 | 0.659 | 0.177 | 0.836 | 1.4% |
| 100 | 0.434 | 0.459 | 0.657 | 0.201 | −0.043 | −0.160 | 0.308 | 0.208 | 0.517 | 2.7% |
| 150 | 0.339 | 0.363 | 0.533 | 0.141 | −0.015 | −0.130 | 0.203 | 0.209 | 0.412 | 4.0% |
| 200 | 0.291 | 0.313 | 0.466 | 0.111 | −0.003 | −0.113 | 0.151 | 0.205 | 0.356 | 5.2% |
| 300 | 0.240 | 0.259 | 0.390 | 0.080 | 0.008 | −0.094 | 0.101 | 0.196 | 0.296 | 7.8% |
| 400 | 0.212 | 0.230 | 0.347 | 0.063 | 0.013 | −0.082 | 0.075 | 0.188 | 0.263 | 10.4% |
| 500 | 0.195 | 0.211 | 0.317 | 0.053 | 0.015 | −0.074 | 0.060 | 0.181 | 0.241 | 13.0% |
| 600 | 0.183 | 0.198 | 0.296 | 0.046 | 0.015 | −0.068 | 0.050 | 0.175 | 0.225 | 15.6% |
| 750 | 0.170 | 0.183 | 0.272 | 0.039 | 0.015 | −0.061 | 0.040 | 0.168 | 0.208 | 19.5% |
| 900 | 0.160 | 0.172 | 0.254 | 0.034 | 0.015 | −0.055 | 0.033 | 0.162 | 0.196 | 23.3% |

At 300 K the principal values are 0.140, 0.314 and 0.434, and the terms between branches give 66% of the mean. From 300 to 600 K the mean goes as T to the power −0.39, where particles with a classical heat capacity would give −1. The value at 50 K hangs on few modes, and is the least sure.

With the heat capacity C, the mean conductivity gives the diffusivity κ/C, which sets how fast a change of temperature spreads, and the effusivity √(κC), which sets how much heat a surface takes up.

| T (K) | κ (W/(m K)) | C (MJ/(m³ K)) | Diffusivity (mm²/s) | Effusivity (W √s/(m² K)) |
| --- | --- | --- | --- | --- |
| 100 | 0.517 | 0.921 | 0.561 | 690 |
| 300 | 0.296 | 1.03 | 0.287 | 550 |
| 600 | 0.225 | 1.04 | 0.216 | 490 |

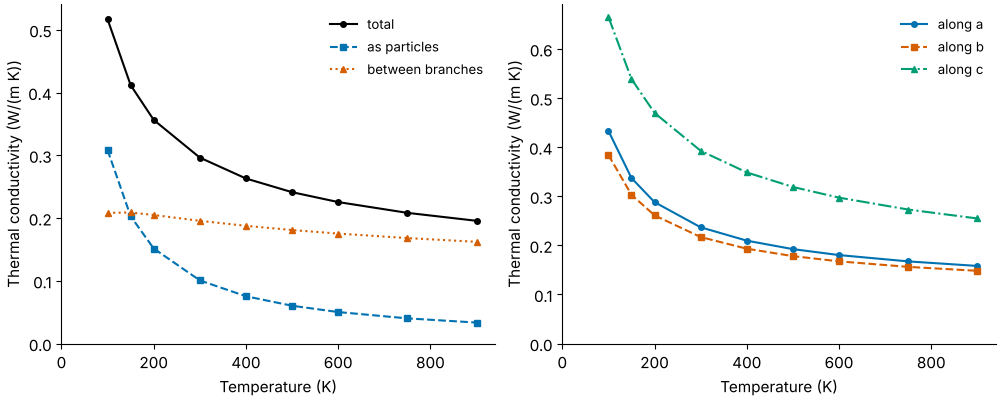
The lattice's thermal conductivity of S6, from the first run (on a mesh, with Lorentzian lines), as the mean over directions with its two parts (left), and in total along the conventional cell's axes (right).

#### Which phonons carry it

| Frequency (THz) | Particle conductivity at 300 K (mW/(m K)) |
| --- | --- |
| 0.00 to 0.37 | 39.4 |
| 0.37 to 0.75 | 40.1 |
| 0.75 to 1.12 | 9.4 |
| 1.12 to 1.50 | 4.6 |
| 1.50 to 1.87 | 3.9 |
| 1.87 to 2.24 | 2.0 |
| 2.24 to 2.62 | 0.9 |
| 2.62 to 2.99 | 0.1 |
| 2.99 to 3.37 | 0.0 |
| 3.37 to 3.74 | 0.0 |
| 3.74 to 4.11 | 0.0 |
| 4.11 to 4.49 | 0.1 |
| 4.49 to 4.86 | 0.1 |
| 4.86 to 5.24 | 0.1 |
| 5.24 to 5.61 | 0.0 |
| 5.61 to 5.98 | 0.0 |
| 5.98 to 6.36 | 0.0 |
| 6.36 to 6.73 | 0.0 |
| 6.73 to 7.11 | 0.0 |
| 7.11 to 7.48 | 0.0 |

| Mean free path up to (nm) | Share of the particle conductivity |
| --- | --- |
| 0.12 | 0.5% |
| 0.24 | 2.7% |
| 0.48 | 9.4% |
| 0.96 | 18.6% |
| 1.9 | 26.7% |
| 3.9 | 40.8% |
| 7.7 | 60.9% |
| 15 | 82.9% |
| 31 | 96.3% |

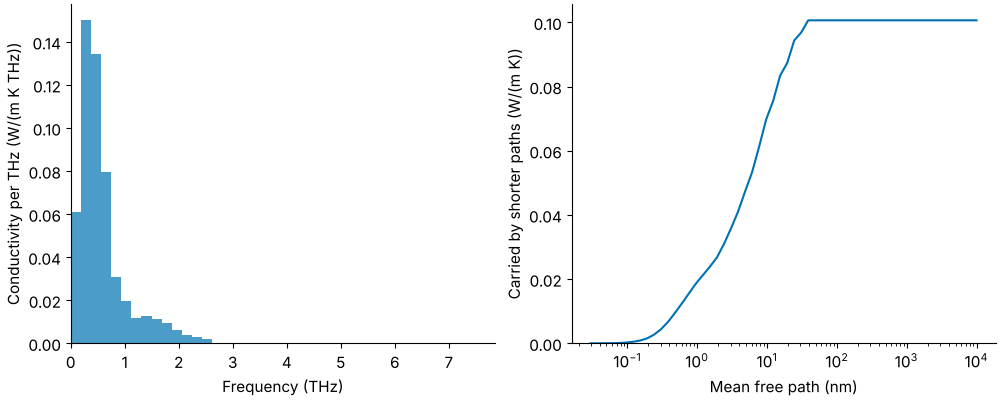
Which phonons of S6 carry the particle part of the conductivity at 300 K, by frequency (left) and accumulated over mean free path (right). Half of it comes from under 0.4 THz, and half from paths shorter than 5.6 nm.

Walls a distance L apart add a rate of about v/L to each mode. This is the mean conductivity with them, taking the terms between branches as unchanged, beside that of an isotopically pure crystal.

| T (K) | Large crystal | L = 10 nm | L = 30 nm | L = 100 nm | L = 1,000 nm | No isotopes |
| --- | --- | --- | --- | --- | --- | --- |
| 100 | 0.517 | 0.343 | 0.405 | 0.462 | 0.509 | 0.517 |
| 300 | 0.296 | 0.261 | 0.278 | 0.289 | 0.295 | 0.296 |
| 600 | 0.225 | 0.213 | 0.220 | 0.224 | 0.225 | 0.225 |

#### Convergence

At 300 K, as means over directions in W/(m K):

| Run | Wave vectors | Range of the constants (Å) | As particles | Between branches | Total |
| --- | --- | --- | --- | --- | --- |
| Main | 96 | 6.90 | 0.101 | 0.196 | 0.296 |
| Coarser mesh | 24 | 6.90 | 0.083 | 0.205 | 0.288 |
| Coarser mesh and shorter range | 24 | 5.66 | 0.133 | 0.219 | 0.352 |

The bar below also uses the test against r²SCAN+rVV10 that was made for the thermal expansion, in which the potential's harmonic forces were 0.89 times DFT's, and its anharmonic ones 0.92 times.

The runs' differences give an error bar on the mean at 300 K. Where the finer mesh gives more, what a mesh misses is taken to go as its spacing. The particle part goes as the harmonic constants to the power 3.5, over the square of the cubic ones, and the coherence roughly as the root of the harmonic ones. Scaling each set to match DFT's forces gives the last two rows.

| Source | Arithmetic | Change (W/(m K)) |
| --- | --- | --- |
| Mesh, carried on to an endless one | (0.296 − 0.288)/(∛(96/24) − 1) | 0.014 |
| Range of the constants | 0.352 − 0.288 | 0.064 |
| The potential against DFT, in the particle part | 0.101 × (0.92²/0.89^3.5 − 1) | 0.028 |
| The potential against DFT, in the coherence | 0.196 × (1/√0.89 − 1) | 0.012 |

The root of the sum of their squares is 0.072 W/(m K).

A finite mesh misses the longest sound waves, and relaxation times treat collisions that keep the crystal momentum as if they resisted the flow. Both tend to make the value too low, and leaving out four-phonon scattering and defects makes it too high.

### The polymorph's values

At 300 K the mean is 0.30 ± 0.07 W/(m K). That bar is the mean's alone, and covers the mesh and the range of the third-order constants, and the potential's difference from DFT. It doesn't cover the harmonic supercell's size, four-phonon scattering, the shift of frequencies with temperature or defects, which may matter more.

At 300 K S6 conducts 0.237, 0.217 and 0.393 W/(m K) along its conventional axes a, b and c. Half of its particle part comes from mean free paths under 5.6 nm, and grains of 30 nm would bring the mean down to 0.278 W/(m K).

In S6 a shorter range for the third-order constants changes the value by 22%, so it isn't converged in that range. For these phonons DFT's structure of S6 was relaxed afresh in PET-MAD, which changed it by 4.6% in volume and up to 0.38 Å in an atom's place. The phonons are those of the result, which can differ from the search's structure too. With the force constants interpolated between the supercell's own wave vectors, S6 has imaginary modes down to 0.13i THz, which are left out of any sum that meets them. At q = (1/8, −1/8, −3/8) in the conventional cell's reciprocal axes, interpolation gives 0.13i THz, and a supercell that holds that wave vector gives 0.25 THz. So that mode is an artefact of the interpolation. In S6 55% of the rms force at 600 K isn't harmonic, so its values at that temperature and above are rough. For Po in S6 41% of the rms force isn't harmonic at 300 K, so that element's motion is rough from there. No separate long-range electric term is added to the phonons, so the splitting of longitudinal from transverse optical modes is missing at Γ and rough near it. The values are for a perfect crystal, and assume that the phase survives at each temperature.



## Powder patterns and thermal motion of polymorph S6

DFT here is VASP in r²SCAN+rVV10.

The potential here is PET-MAD (pet-mad-s v1.6.0), an open one that learned r²SCAN and covers these elements. It has no spin–orbit coupling, and no bar covers that. Po is given a mass of 208.98, and the heat and damage of radioactive decay are left out.

A powder pattern is how a laboratory would recognise the phase. The lines' places follow from the cell by Bragg's law, λ = 2d sin θ, and their strengths from the structure factor F = Σ f·exp(−2π² g·U·g)·exp(2πi g·r), summed over the atoms. Here g is the reciprocal vector of length 1/d, r an atom's place, U its tensor of mean square displacements, and f its scattering strength. For X-rays f starts at the atomic number and falls with sin θ/λ, and for neutrons it's a fixed length, which doesn't grow with the atomic number. Both come from standard tables for neutral, natural atoms. The wavelength is set to λ = 1.5406 Å (copper Kα₁) throughout.

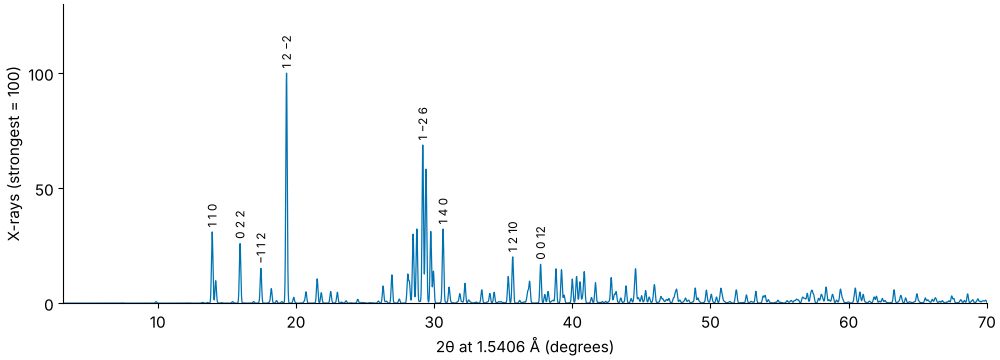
The calculated powder pattern of S6, for X-rays. Lines are given a full width of 0.12°, and some strong peaks are labelled, in the conventional cell of S6, by the reflection that adds the most at their top.

### Polymorph S6

DFT's static cell, in P1, has a = 6.715, b = 11.943 and c = 28.773 Å, with α = 87.6°, β = 88.7° and γ = 79.0°. The thermal strain comes from PET-MAD's phonons in twelve strained cells. To first order it is the elastic compliance times Σ E·γ/V, where E is a mode's energy with its zero-point part, γ its Grüneisen tensor and V the volume. At 300 K that gives 1.28%, 1.01% and −0.46% along a, b and c. The cell then has a = 6.800, b = 12.063 and c = 28.632 Å, with α = 87.6°, β = 89.2° and γ = 79.2°, which is 1.8% larger in volume. The fractional coordinates are left as DFT's.

#### Thermal motion

An atom of mass m has U = Σ E·e·e*/(m·ω²), averaged over the mesh's wave vectors and summed over the branches, where E is a mode's energy with its zero-point part and e the atom's part of its eigenvector. These come from PET-MAD's harmonic phonons, on a mesh of 12×8×2. A finite mesh misses a little of the longest waves' motion. At 300 K the distinct sites have the following, in Å², with B = 8π²U for the mean.

| Element and Wyckoff letter | x | y | z | Least U | Middle | Greatest | Mean U | B |
| --- | --- | --- | --- | --- | --- | --- | --- | --- |
| K a | 0.3610 | 0.5756 | 0.1596 | 0.0325 | 0.0450 | 0.0641 | 0.0472 | 3.72 |
| K a | 0.2684 | 0.7987 | 0.0058 | 0.0353 | 0.0408 | 0.0656 | 0.0472 | 3.73 |
| K a | 0.9723 | 0.9040 | 0.3248 | 0.0263 | 0.0573 | 0.0720 | 0.0519 | 4.09 |
| K a | 0.9482 | 0.1438 | 0.1693 | 0.0361 | 0.0449 | 0.0847 | 0.0552 | 4.36 |
| K a | 0.7333 | 0.2318 | 0.4918 | 0.0355 | 0.0457 | 0.0880 | 0.0564 | 4.45 |
| K a | 0.6833 | 0.4633 | 0.3346 | 0.0261 | 0.0533 | 0.0676 | 0.0490 | 3.87 |
| K a | 0.3766 | 0.5787 | 0.6531 | 0.0350 | 0.0411 | 0.0672 | 0.0478 | 3.77 |
| K a | 0.3033 | 0.7931 | 0.5003 | 0.0323 | 0.0448 | 0.0640 | 0.0470 | 3.71 |
| K a | 0.0122 | 0.9189 | 0.8216 | 0.0344 | 0.0417 | 0.0669 | 0.0477 | 3.76 |
| K a | 0.9903 | 0.1165 | 0.6680 | 0.0348 | 0.0406 | 0.0656 | 0.0470 | 3.71 |
| K a | 0.6860 | 0.2485 | 0.9918 | 0.0345 | 0.0413 | 0.0684 | 0.0480 | 3.79 |
| K a | 0.6260 | 0.4527 | 0.8407 | 0.0349 | 0.0411 | 0.0643 | 0.0467 | 3.69 |
| As a | 0.9292 | 0.5959 | 0.0215 | 0.0191 | 0.0238 | 0.0330 | 0.0253 | 1.99 |
| As a | 0.7331 | 0.7757 | 0.1388 | 0.0190 | 0.0240 | 0.0370 | 0.0267 | 2.10 |
| As a | 0.5868 | 0.9291 | 0.1902 | 0.0194 | 0.0240 | 0.0347 | 0.0260 | 2.05 |
| As a | 0.2438 | 0.1065 | 0.3209 | 0.0198 | 0.0237 | 0.0310 | 0.0248 | 1.96 |
| As a | 0.3986 | 0.2643 | 0.3392 | 0.0200 | 0.0237 | 0.0304 | 0.0247 | 1.95 |
| As a | 0.0743 | 0.4421 | 0.4695 | 0.0193 | 0.0244 | 0.0348 | 0.0262 | 2.07 |
| As a | 0.9297 | 0.5934 | 0.5228 | 0.0192 | 0.0239 | 0.0363 | 0.0265 | 2.09 |
| As a | 0.7273 | 0.7728 | 0.6373 | 0.0191 | 0.0240 | 0.0332 | 0.0254 | 2.01 |
| As a | 0.6026 | 0.9275 | 0.6909 | 0.0186 | 0.0236 | 0.0335 | 0.0253 | 2.00 |
| As a | 0.3957 | 0.1070 | 0.8042 | 0.0187 | 0.0238 | 0.0335 | 0.0253 | 2.00 |
| As a | 0.2685 | 0.2598 | 0.8584 | 0.0187 | 0.0237 | 0.0331 | 0.0252 | 1.99 |
| As a | 0.0694 | 0.4429 | 0.9688 | 0.0186 | 0.0236 | 0.0340 | 0.0254 | 2.00 |
| Po a | 0.6089 | 0.5056 | 0.0519 | 0.0220 | 0.0244 | 0.0334 | 0.0266 | 2.10 |
| Po a | 0.0608 | 0.8707 | 0.1181 | 0.0211 | 0.0242 | 0.0385 | 0.0279 | 2.21 |
| Po a | 0.9528 | 0.4295 | 0.1266 | 0.0198 | 0.0305 | 0.0347 | 0.0283 | 2.24 |
| Po a | 0.8263 | 0.7567 | 0.4522 | 0.0181 | 0.0281 | 0.0340 | 0.0267 | 2.11 |
| Po a | 0.8424 | 0.6121 | 0.2109 | 0.0182 | 0.0287 | 0.0343 | 0.0270 | 2.14 |
| Po a | 0.6728 | 0.9537 | 0.0278 | 0.0231 | 0.0277 | 0.0365 | 0.0291 | 2.30 |
| Po a | 0.2612 | 0.8341 | 0.2184 | 0.0219 | 0.0256 | 0.0342 | 0.0273 | 2.15 |
| Po a | 0.7076 | 0.2034 | 0.2785 | 0.0196 | 0.0296 | 0.0427 | 0.0306 | 2.42 |
| Po a | 0.5916 | 0.7538 | 0.2963 | 0.0223 | 0.0262 | 0.0394 | 0.0293 | 2.31 |
| Po a | 0.4679 | 0.0893 | 0.1189 | 0.0176 | 0.0271 | 0.0374 | 0.0274 | 2.16 |
| Po a | 0.4640 | 0.9372 | 0.3776 | 0.0188 | 0.0284 | 0.0345 | 0.0272 | 2.15 |
| Po a | 0.3826 | 0.2793 | 0.1947 | 0.0218 | 0.0291 | 0.0358 | 0.0289 | 2.28 |
| Po a | 0.9235 | 0.1678 | 0.3787 | 0.0195 | 0.0301 | 0.0445 | 0.0314 | 2.48 |
| Po a | 0.4040 | 0.5339 | 0.4422 | 0.0222 | 0.0251 | 0.0352 | 0.0275 | 2.17 |
| Po a | 0.3049 | 0.0885 | 0.4696 | 0.0222 | 0.0287 | 0.0356 | 0.0288 | 2.28 |
| Po a | 0.1887 | 0.4329 | 0.2795 | 0.0187 | 0.0282 | 0.0331 | 0.0267 | 2.11 |
| Po a | 0.1694 | 0.2784 | 0.0414 | 0.0173 | 0.0281 | 0.0367 | 0.0273 | 2.16 |
| Po a | 0.0673 | 0.6161 | 0.3653 | 0.0223 | 0.0265 | 0.0385 | 0.0291 | 2.30 |
| Po a | 0.5991 | 0.4978 | 0.5426 | 0.0207 | 0.0244 | 0.0377 | 0.0276 | 2.18 |
| Po a | 0.0479 | 0.8591 | 0.6056 | 0.0229 | 0.0242 | 0.0338 | 0.0269 | 2.13 |
| Po a | 0.9881 | 0.4135 | 0.6321 | 0.0233 | 0.0275 | 0.0361 | 0.0290 | 2.29 |
| Po a | 0.7933 | 0.7593 | 0.9506 | 0.0172 | 0.0267 | 0.0379 | 0.0273 | 2.15 |
| Po a | 0.8566 | 0.6068 | 0.7081 | 0.0174 | 0.0271 | 0.0381 | 0.0275 | 2.17 |
| Po a | 0.6997 | 0.9519 | 0.5322 | 0.0194 | 0.0309 | 0.0353 | 0.0285 | 2.25 |
| Po a | 0.2823 | 0.8330 | 0.7186 | 0.0213 | 0.0231 | 0.0359 | 0.0268 | 2.11 |
| Po a | 0.7157 | 0.1989 | 0.7736 | 0.0226 | 0.0229 | 0.0362 | 0.0272 | 2.15 |
| Po a | 0.6296 | 0.7409 | 0.7962 | 0.0206 | 0.0274 | 0.0352 | 0.0277 | 2.19 |
| Po a | 0.5036 | 0.0956 | 0.6211 | 0.0171 | 0.0278 | 0.0366 | 0.0272 | 2.14 |
| Po a | 0.5014 | 0.9378 | 0.8749 | 0.0173 | 0.0269 | 0.0376 | 0.0273 | 2.15 |
| Po a | 0.3643 | 0.2940 | 0.6967 | 0.0199 | 0.0283 | 0.0346 | 0.0276 | 2.18 |
| Po a | 0.9419 | 0.1735 | 0.8865 | 0.0221 | 0.0231 | 0.0357 | 0.0270 | 2.13 |
| Po a | 0.3981 | 0.5382 | 0.9496 | 0.0212 | 0.0231 | 0.0365 | 0.0269 | 2.13 |
| Po a | 0.2990 | 0.0793 | 0.9624 | 0.0198 | 0.0280 | 0.0342 | 0.0274 | 2.16 |
| Po a | 0.1476 | 0.4290 | 0.7882 | 0.0171 | 0.0266 | 0.0375 | 0.0271 | 2.14 |
| Po a | 0.2006 | 0.2838 | 0.5407 | 0.0179 | 0.0276 | 0.0383 | 0.0279 | 2.20 |
| Po a | 0.0049 | 0.6233 | 0.8606 | 0.0209 | 0.0277 | 0.0358 | 0.0281 | 2.22 |

| T (K) | Mean U of K | Mean U of As | Mean U of Po |
| --- | --- | --- | --- |
| 0 | 0.0059 | 0.0025 | 0.0019 |
| 100 | 0.0173 | 0.0090 | 0.0094 |
| 200 | 0.0331 | 0.0172 | 0.0186 |
| 300 | 0.0493 | 0.0256 | 0.0278 |
| 400 | 0.0655 | 0.0340 | 0.0371 |
| 600 | 0.0980 | 0.0509 | 0.0556 |
| 900 | 0.1468 | 0.0762 | 0.0833 |

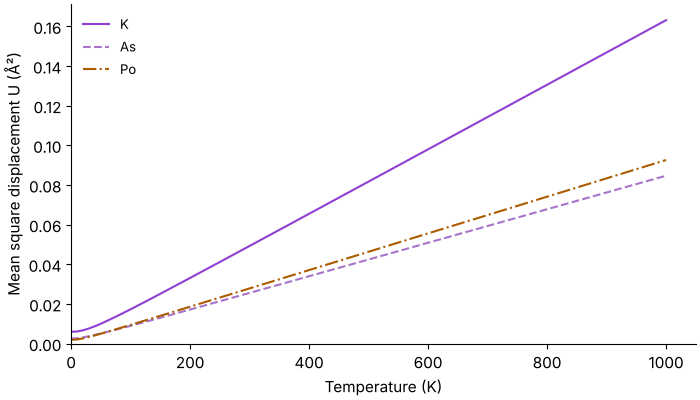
The harmonic mean square displacement along one direction in S6, averaged over directions and over each element's atoms. What remains at 0 K is zero-point motion.

#### The strongest X-ray line, worked through

For 1 2 −2, d = 4.5906 Å, so 2θ = 19.32° and sin θ/λ = 0.1089 per Å. Each element's sum is over its atoms in the calculated cell of 60, and holds their phases and thermal factors.

| Element | f (electrons) | Sum, real part | Imaginary part |
| --- | --- | --- | --- |
| K | 16.47 | 6.220 | 1.628 |
| As | 30.11 | 9.619 | 2.477 |
| Po | 78.63 | −31.216 | −7.828 |

Adding f times each sum gives |F| = 2125.5 electrons. The line's strength is |F|² times the number of equivalent reflections, 2, times the Lorentz and polarisation factor (1 + cos²2θ)/(sin²θ·cos θ) = 68.1.

#### Lines

From 2θ = 3.1° to 70°, 139 distinct reflections reach 1% of the strongest for X-rays. Reflections that overlap are listed apart.

| h k l | d (Å) | 2θ (°) | Equivalents | X-ray F (electrons) | X-ray strength (strongest = 100) |
| --- | --- | --- | --- | --- | --- |
| 1 1 0 | 6.3485 | 13.94 | 2 | 846.9 | 31.0 |
| 1 1 1 | 6.2344 | 14.19 | 2 | 183.5 | 1.4 |
| 0 1 4 | 6.2344 | 14.19 | 2 | 448.1 | 8.4 |
| 0 2 2 | 5.5496 | 15.96 | 2 | 889.9 | 26.0 |
| −1 1 2 | 5.0740 | 17.46 | 2 | 744.2 | 15.1 |
| 1 0 −4 | 4.8657 | 18.22 | 2 | 499.1 | 6.2 |
| 0 0 6 | 4.7675 | 18.60 | 2 | 214.8 | 1.1 |
| 1 2 −2 | 4.5906 | 19.32 | 2 | 2125.5 | 100.0 |
| 0 2 −4 | 4.4713 | 19.84 | 2 | 347.7 | 2.5 |
| 1 −1 4 | 4.2814 | 20.73 | 2 | 505.6 | 4.9 |
| 1 2 4 | 4.1225 | 21.54 | 2 | 773.3 | 10.6 |
| 1 −2 0 | 4.0671 | 21.84 | 2 | 514.4 | 4.5 |
| 0 3 0 | 3.9461 | 22.51 | 2 | 547.8 | 4.8 |
| 1 1 6 | 3.8641 | 23.00 | 2 | 554.1 | 4.7 |
| 1 3 2 | 3.6341 | 24.48 | 2 | 349.1 | 1.6 |
| 0 1 −8 | 3.3850 | 26.31 | 2 | 796.3 | 7.4 |
| 2 1 2 | 3.3063 | 26.94 | 2 | 1052.5 | 12.2 |
| 1 3 −4 | 3.2426 | 27.48 | 2 | 378.1 | 1.5 |
| 2 2 0 | 3.1742 | 28.09 | 2 | 1085.9 | 11.9 |
| 1 0 8 | 3.1605 | 28.21 | 2 | 908.0 | 8.3 |
| −1 2 6 | 3.1317 | 28.48 | 2 | 1746.6 | 30.0 |
| 0 3 6 | 3.1025 | 28.75 | 2 | 1825.4 | 32.1 |
| 1 −2 6 | 3.0580 | 29.18 | 2 | 2711.8 | 68.6 |
| 2 1 −4 | 3.0377 | 29.38 | 2 | 1569.5 | 22.6 |
| 2 0 4 | 3.0329 | 29.43 | 2 | 2122.8 | 41.3 |
| −1 1 8 | 2.9998 | 29.76 | 2 | 1861.6 | 31.0 |
| 0 3 −6 | 2.9809 | 29.95 | 2 | 1244.4 | 13.7 |
| 1 4 0 | 2.9160 | 30.63 | 2 | 1464.6 | 18.0 |
| −1 3 4 | 2.9134 | 30.66 | 2 | 1343.6 | 15.1 |
| 0 4 −2 | 2.8751 | 31.08 | 2 | 887.0 | 6.4 |
| 0 1 10 | 2.8067 | 31.86 | 2 | 712.1 | 3.9 |
| 0 4 4 | 2.7748 | 32.23 | 2 | 1070.4 | 8.6 |
| 2 3 −2 | 2.7521 | 32.51 | 2 | 413.2 | 1.3 |
| 2 2 6 | 2.6767 | 33.45 | 2 | 907.5 | 5.7 |
| 1 3 8 | 2.6322 | 34.03 | 2 | 791.8 | 4.2 |
| 2 2 −6 | 2.6090 | 34.35 | 2 | 844.8 | 4.7 |
| 1 4 6 | 2.5364 | 35.36 | 2 | 1162.6 | 8.3 |
| 0 2 −10 | 2.5354 | 35.37 | 2 | 656.5 | 2.7 |
| 1 2 10 | 2.5140 | 35.69 | 2 | 1646.1 | 16.4 |
| 1 −1 10 | 2.5137 | 35.69 | 2 | 692.5 | 2.9 |
| −1 4 2 | 2.5104 | 35.74 | 2 | 474.5 | 1.4 |
| 2 1 8 | 2.4801 | 36.19 | 2 | 453.0 | 1.2 |
| 1 4 −6 | 2.4415 | 36.78 | 2 | 912.4 | 4.7 |
| 2 4 2 | 2.4354 | 36.88 | 2 | 550.8 | 1.7 |
| 2 0 −8 | 2.4328 | 36.92 | 2 | 1188.1 | 7.9 |
| 0 0 12 | 2.3838 | 37.71 | 2 | 1775.1 | 16.8 |
| 1 −4 4 | 2.3655 | 38.01 | 2 | 808.8 | 3.4 |
| 0 5 2 | 2.3513 | 38.25 | 2 | 969.0 | 4.9 |
| −2 3 2 | 2.3181 | 38.82 | 2 | 1708.9 | 14.6 |
| 2 4 −4 | 2.2953 | 39.22 | 2 | 1720.0 | 14.5 |
| 1 5 4 | 2.2847 | 39.41 | 2 | 825.1 | 3.3 |
| 1 1 12 | 2.2523 | 40.00 | 2 | 1488.1 | 10.4 |
| 0 4 −8 | 2.2357 | 40.31 | 2 | 1505.0 | 10.4 |
| 3 1 −2 | 2.2335 | 40.35 | 2 | 538.8 | 1.3 |
| 1 3 −10 | 2.2223 | 40.56 | 2 | 1385.5 | 8.7 |
| 2 −3 4 | 2.2125 | 40.75 | 2 | 622.3 | 1.7 |
| 3 2 2 | 2.2065 | 40.87 | 2 | 1719.2 | 13.2 |
| 2 3 −8 | 2.1798 | 41.39 | 2 | 692.1 | 2.1 |
| 2 1 −10 | 2.1654 | 41.68 | 2 | 1421.5 | 8.7 |
| 1 −5 0 | 2.1104 | 42.82 | 2 | 1646.0 | 10.9 |
| 0 4 10 | 2.0999 | 43.04 | 2 | 882.2 | 3.1 |
| 3 −1 2 | 2.0936 | 43.18 | 2 | 1047.0 | 4.3 |
| 0 3 12 | 2.0781 | 43.51 | 2 | 659.5 | 1.7 |
| 2 4 8 | 2.0612 | 43.89 | 2 | 1365.6 | 7.1 |
| 2 3 10 | 2.0450 | 44.26 | 2 | 704.4 | 1.9 |
| 2 −4 0 | 2.0335 | 44.52 | 2 | 1047.6 | 4.1 |
| −3 1 4 | 2.0305 | 44.59 | 2 | 1867.6 | 12.8 |
| 3 0 6 | 2.0219 | 44.79 | 2 | 740.7 | 2.0 |
| 0 5 8 | 2.0121 | 45.02 | 2 | 901.9 | 2.9 |
| 0 1 −14 | 1.9999 | 45.31 | 2 | 1207.5 | 5.2 |
| 1 6 2 | 1.9893 | 45.56 | 2 | 836.4 | 2.5 |
| 2 5 6 | 1.9740 | 45.94 | 2 | 1136.3 | 4.4 |
| 0 6 0 | 1.9730 | 45.96 | 2 | 963.7 | 3.2 |
| 3 3 6 | 1.9544 | 46.42 | 2 | 677.5 | 1.5 |
| −3 2 2 | 1.9494 | 46.55 | 2 | 667.6 | 1.5 |
| 3 4 −2 | 1.9381 | 46.84 | 2 | 580.7 | 1.1 |
| 2 2 12 | 1.9321 | 46.99 | 2 | 770.4 | 1.9 |
| −1 1 14 | 1.9195 | 47.32 | 2 | 800.2 | 2.1 |
| 3 3 −6 | 1.9146 | 47.45 | 2 | 993.8 | 3.2 |
| 3 4 4 | 1.9106 | 47.55 | 2 | 1308.2 | 5.4 |
| −2 1 12 | 1.8865 | 48.20 | 2 | 665.4 | 1.4 |
| 1 2 −14 | 1.8613 | 48.89 | 2 | 1452.8 | 6.3 |
| 2 −4 6 | 1.8544 | 49.09 | 2 | 834.4 | 2.1 |
| 2 6 −2 | 1.8329 | 49.70 | 2 | 1367.7 | 5.4 |
| 3 −1 8 | 1.8205 | 50.06 | 2 | 1112.1 | 3.5 |
| 1 4 −12 | 1.8080 | 50.43 | 2 | 965.2 | 2.6 |
| 0 6 −6 | 1.7974 | 50.75 | 2 | 1354.2 | 5.0 |
| 2 −3 10 | 1.7947 | 50.84 | 2 | 812.0 | 1.8 |
| −1 6 4 | 1.7627 | 51.82 | 2 | 886.9 | 2.1 |
| 2 −5 2 | 1.7607 | 51.89 | 2 | 1271.3 | 4.2 |
| 3 2 −10 | 1.7385 | 52.60 | 2 | 1029.8 | 2.7 |
| 1 7 0 | 1.7179 | 53.28 | 2 | 1428.7 | 5.0 |
| −3 1 10 | 1.7026 | 53.80 | 2 | 1002.9 | 2.4 |
| 4 1 0 | 1.6978 | 53.96 | 2 | 1060.4 | 2.7 |
| 0 7 −2 | 1.6716 | 54.88 | 2 | 704.4 | 1.1 |
| 2 7 2 | 1.6348 | 56.22 | 2 | 713.6 | 1.1 |
| 4 0 −4 | 1.6236 | 56.65 | 2 | 730.6 | 1.1 |
| 2 −2 14 | 1.6187 | 56.83 | 2 | 769.3 | 1.3 |
| 3 −2 10 | 1.6140 | 57.01 | 2 | 1385.9 | 4.0 |
| −1 5 12 | 1.6077 | 57.26 | 2 | 1271.9 | 3.4 |
| 1 6 −10 | 1.6052 | 57.36 | 2 | 1246.3 | 3.2 |
| 4 3 −4 | 1.6023 | 57.47 | 2 | 1076.1 | 2.4 |
| 4 1 −6 | 1.5933 | 57.82 | 2 | 960.3 | 1.9 |
| 2 6 10 | 1.5889 | 58.00 | 2 | 1143.9 | 2.6 |
| 4 4 0 | 1.5871 | 58.07 | 2 | 782.1 | 1.2 |
| 1 3 −16 | 1.5854 | 58.14 | 2 | 705.2 | 1.0 |
| 2 0 16 | 1.5803 | 58.35 | 2 | 1472.8 | 4.3 |
| 0 5 14 | 1.5790 | 58.40 | 2 | 1311.3 | 3.4 |
| −1 3 16 | 1.5747 | 58.57 | 2 | 764.3 | 1.2 |
| 2 1 −16 | 1.5691 | 58.80 | 2 | 1105.3 | 2.4 |
| −1 7 2 | 1.5676 | 58.86 | 2 | 962.5 | 1.8 |
| 3 3 −12 | 1.5612 | 59.13 | 2 | 756.9 | 1.1 |
| −2 3 14 | 1.5548 | 59.40 | 2 | 1454.6 | 4.1 |
| 1 −5 12 | 1.5539 | 59.43 | 2 | 1034.3 | 2.1 |
| 1 1 18 | 1.5518 | 59.52 | 2 | 809.5 | 1.3 |
| −2 5 10 | 1.5302 | 60.45 | 2 | 999.9 | 1.8 |
| 3 6 −6 | 1.5302 | 60.45 | 2 | 782.3 | 1.1 |
| 2 −4 12 | 1.5290 | 60.50 | 2 | 1485.6 | 4.1 |
| 1 −7 4 | 1.5227 | 60.78 | 2 | 954.2 | 1.7 |
| 3 2 14 | 1.5216 | 60.83 | 2 | 1394.3 | 3.5 |
| 4 0 8 | 1.5164 | 61.06 | 2 | 1348.5 | 3.3 |
| 3 5 −10 | 1.4987 | 61.86 | 2 | 1048.0 | 1.9 |
| 0 3 18 | 1.4954 | 62.01 | 2 | 1301.3 | 3.0 |
| 1 8 4 | 1.4862 | 62.44 | 2 | 1033.2 | 1.8 |
| 1 −2 18 | 1.4682 | 63.29 | 2 | 1425.0 | 3.4 |
| 4 2 10 | 1.4679 | 63.31 | 2 | 787.9 | 1.0 |
| 1 5 16 | 1.4592 | 63.73 | 2 | 965.2 | 1.5 |
| −1 7 8 | 1.4578 | 63.80 | 2 | 1132.5 | 2.1 |
| 3 −5 4 | 1.4510 | 64.13 | 2 | 1177.7 | 2.2 |
| 4 −3 2 | 1.4349 | 64.94 | 2 | 1586.8 | 4.0 |
| 1 7 12 | 1.4230 | 65.55 | 2 | 1166.6 | 2.1 |
| 2 4 −16 | 1.4196 | 65.73 | 2 | 900.9 | 1.2 |
| 4 6 2 | 1.4097 | 66.25 | 2 | 1038.5 | 1.6 |
| −1 1 20 | 1.3872 | 67.46 | 2 | 1329.2 | 2.6 |
| −3 5 8 | 1.3847 | 67.60 | 2 | 1119.7 | 1.8 |
| 1 8 −8 | 1.3669 | 68.60 | 2 | 1087.7 | 1.7 |
| −3 1 16 | 1.3667 | 68.61 | 2 | 1157.1 | 1.9 |
| 1 3 20 | 1.3539 | 69.35 | 2 | 981.8 | 1.3 |
| 3 4 16 | 1.3443 | 69.92 | 2 | 874.2 | 1.0 |

### Limits

As a test, six supercells were drawn from the harmonic phonons' own distribution of displacements, with zero-point motion. This is the rms force that the harmonic constants miss in them, as a share of the whole, at the first of 100, 300 and 600 K where it passes 40%. A large share need not shift an element's mean frequency much.

| T (K) | All atoms of S6 | K | As | Po |
| --- | --- | --- | --- | --- |
| 300 | 37% | 39% | 27% | 41% |
| 600 | 55% | 54% | 34% | 60% |

Texture, absorption, anomalous scattering and diffuse scattering are left out. The peaks' angles have no error bar, since PET-MAD's relaxed structure is too far from DFT's for their lines to be compared. For these phonons DFT's structure of S6 was relaxed afresh in PET-MAD, which changed it by 4.6% in volume and up to 0.38 Å in an atom's place. Only the thermal motion and expansion come from the result, which can differ from the search's structure too. With the force constants interpolated between the supercell's own wave vectors, S6 has imaginary modes down to 0.13i THz, which are left out of any sum that meets them. At q = (1/8, −1/8, −3/8) in the conventional cell's reciprocal axes, interpolation gives 0.13i THz, and a supercell that holds that wave vector gives 0.25 THz. So that mode is an artefact of the interpolation. In S6 55% of the rms force at 600 K isn't harmonic, so its values at that temperature and above are rough. For Po in S6 41% of the rms force isn't harmonic at 300 K, so that element's motion is rough from there. No separate long-range electric term is added to the phonons, so the splitting of longitudinal from transverse optical modes is missing at Γ and rough near it. No neutron scattering length is tabulated for Po in pymatgen, so there is no neutron pattern.

## Local structure and the atoms' vibrations of polymorph S6

The potential here is PET-MAD (pet-mad-s v1.6.0), an open one that learned r²SCAN and covers these elements. It has no spin–orbit coupling, and no bar covers that. Po is given a mass of 208.98, and the heat and damage of radioactive decay are left out.

Total scattering and X-ray absorption fine structure see distances between atoms, blurred by vibration. Neighbours tend to move together, so the blur is less than their separate motions would give. For two atoms joined by the unit vector d, the mean square relative displacement is σ² = d·U₁·d + d·U₂·d − 2⟨(d·u₁)(d·u₂)⟩, where U is an atom's own mean square displacement and the last term is summed over all the phonons with their phases.

### Polymorph S6

The phonons are PET-MAD's, from a supercell of 300 atoms and a mesh of 12×8×2 wave vectors. Distances are those of its static structure, with no thermal expansion.

#### Near contacts

Each row is a set of contacts that symmetry makes equal, in the first shell of its two elements. Two elements are listed if their shortest distance is within 1.25 times the larger of their nearest-neighbour distances. A shell ends at the widest gap in their distances that begins within 1.35 times the shortest. σ² is in Å². The last column is the share of the two atoms' separate motion at 300 K that their moving together removes.

| Pair | Length (Å) | In the primitive cell | σ² at 20 K | σ² at 100 K | σ² at 200 K | σ² at 300 K | σ² at 450 K | σ² at 600 K | Correlation |
| --- | --- | --- | --- | --- | --- | --- | --- | --- | --- |
| K–As | 3.413 | 1 | 0.0054 | 0.0096 | 0.0170 | 0.0249 | 0.0370 | 0.0491 | 51% |
| K–As | 3.414 | 1 | 0.0054 | 0.0096 | 0.0171 | 0.0249 | 0.0370 | 0.0491 | 51% |
| K–As | 3.822 | 1 | 0.0071 | 0.0158 | 0.0294 | 0.0434 | 0.0647 | 0.0860 | 32% |
| K–As | 3.839 | 1 | 0.0072 | 0.0156 | 0.0290 | 0.0429 | 0.0638 | 0.0849 | 33% |
| K–As | 3.841 | 1 | 0.0071 | 0.0154 | 0.0287 | 0.0423 | 0.0631 | 0.0839 | 33% |
| K–As | 3.849 | 1 | 0.0073 | 0.0159 | 0.0296 | 0.0438 | 0.0652 | 0.0868 | 32% |
| K–As | 3.853 | 1 | 0.0072 | 0.0161 | 0.0300 | 0.0443 | 0.0661 | 0.0879 | 31% |
| K–As | 3.859 | 1 | 0.0072 | 0.0157 | 0.0292 | 0.0432 | 0.0644 | 0.0856 | 32% |
| K–As | 3.864 | 1 | 0.0072 | 0.0156 | 0.0289 | 0.0427 | 0.0636 | 0.0846 | 32% |
| K–As | 3.866 | 1 | 0.0073 | 0.0160 | 0.0299 | 0.0442 | 0.0658 | 0.0875 | 31% |
| K–As | 3.965 | 1 | 0.0074 | 0.0163 | 0.0303 | 0.0449 | 0.0669 | 0.0889 | 30% |
| K–As | 3.976 | 1 | 0.0075 | 0.0166 | 0.0309 | 0.0458 | 0.0682 | 0.0908 | 29% |
| K–Po | 3.496 | 1 | 0.0044 | 0.0075 | 0.0133 | 0.0194 | 0.0288 | 0.0382 | 66% |
| K–Po | 3.501 | 1 | 0.0044 | 0.0074 | 0.0131 | 0.0192 | 0.0284 | 0.0377 | 66% |
| K–Po | 3.608 | 1 | 0.0054 | 0.0097 | 0.0177 | 0.0261 | 0.0388 | 0.0516 | 62% |
| K–Po | 3.613 | 1 | 0.0054 | 0.0099 | 0.0180 | 0.0265 | 0.0394 | 0.0524 | 61% |
| K–Po | 3.614 | 1 | 0.0055 | 0.0099 | 0.0181 | 0.0267 | 0.0397 | 0.0528 | 62% |
| K–Po | 3.615 | 1 | 0.0055 | 0.0099 | 0.0181 | 0.0267 | 0.0396 | 0.0527 | 63% |
| K–Po | 3.616 | 1 | 0.0055 | 0.0099 | 0.0180 | 0.0265 | 0.0395 | 0.0525 | 61% |
| K–Po | 3.618 | 1 | 0.0054 | 0.0099 | 0.0180 | 0.0265 | 0.0393 | 0.0523 | 61% |
| K–Po | 3.618 | 1 | 0.0055 | 0.0100 | 0.0182 | 0.0268 | 0.0399 | 0.0531 | 62% |
| K–Po | 3.620 | 1 | 0.0055 | 0.0101 | 0.0184 | 0.0271 | 0.0404 | 0.0537 | 62% |
| K–Po | 3.624 | 1 | 0.0057 | 0.0113 | 0.0208 | 0.0307 | 0.0457 | 0.0608 | 56% |
| K–Po | 3.629 | 1 | 0.0056 | 0.0109 | 0.0201 | 0.0297 | 0.0442 | 0.0587 | 62% |
| K–Po | 3.630 | 1 | 0.0057 | 0.0115 | 0.0212 | 0.0312 | 0.0465 | 0.0619 | 56% |
| K–Po | 3.641 | 1 | 0.0057 | 0.0115 | 0.0213 | 0.0314 | 0.0467 | 0.0622 | 62% |
| K–Po | 3.643 | 1 | 0.0054 | 0.0102 | 0.0186 | 0.0274 | 0.0407 | 0.0542 | 62% |
| K–Po | 3.646 | 1 | 0.0055 | 0.0103 | 0.0188 | 0.0277 | 0.0412 | 0.0548 | 61% |
| K–Po | 3.647 | 1 | 0.0058 | 0.0110 | 0.0202 | 0.0298 | 0.0444 | 0.0590 | 55% |
| K–Po | 3.649 | 1 | 0.0059 | 0.0112 | 0.0206 | 0.0303 | 0.0452 | 0.0601 | 53% |
| K–Po | 3.650 | 1 | 0.0055 | 0.0104 | 0.0190 | 0.0279 | 0.0416 | 0.0553 | 62% |
| K–Po | 3.650 | 1 | 0.0058 | 0.0111 | 0.0205 | 0.0302 | 0.0449 | 0.0598 | 60% |
| K–Po | 3.650 | 1 | 0.0054 | 0.0104 | 0.0191 | 0.0282 | 0.0419 | 0.0558 | 58% |
| K–Po | 3.653 | 1 | 0.0055 | 0.0105 | 0.0193 | 0.0285 | 0.0424 | 0.0564 | 60% |
| K–Po | 3.656 | 1 | 0.0058 | 0.0112 | 0.0207 | 0.0305 | 0.0454 | 0.0604 | 60% |
| K–Po | 3.657 | 1 | 0.0056 | 0.0107 | 0.0196 | 0.0289 | 0.0431 | 0.0573 | 58% |
| K–Po | 3.658 | 1 | 0.0059 | 0.0113 | 0.0208 | 0.0307 | 0.0457 | 0.0608 | 54% |
| K–Po | 3.659 | 1 | 0.0055 | 0.0108 | 0.0198 | 0.0293 | 0.0436 | 0.0579 | 56% |
| K–Po | 3.661 | 1 | 0.0056 | 0.0108 | 0.0198 | 0.0291 | 0.0434 | 0.0577 | 60% |
| K–Po | 3.663 | 1 | 0.0059 | 0.0113 | 0.0209 | 0.0308 | 0.0459 | 0.0611 | 52% |
| K–Po | 3.665 | 1 | 0.0060 | 0.0116 | 0.0214 | 0.0316 | 0.0470 | 0.0626 | 52% |
| K–Po | 3.671 | 1 | 0.0058 | 0.0113 | 0.0208 | 0.0307 | 0.0458 | 0.0609 | 57% |
| K–Po | 3.671 | 1 | 0.0058 | 0.0114 | 0.0209 | 0.0309 | 0.0460 | 0.0612 | 58% |
| K–Po | 3.673 | 1 | 0.0058 | 0.0113 | 0.0209 | 0.0308 | 0.0458 | 0.0609 | 57% |
| K–Po | 3.675 | 1 | 0.0058 | 0.0112 | 0.0207 | 0.0305 | 0.0455 | 0.0605 | 58% |
| K–Po | 3.680 | 1 | 0.0060 | 0.0118 | 0.0217 | 0.0321 | 0.0478 | 0.0636 | 51% |
| K–Po | 3.690 | 1 | 0.0063 | 0.0131 | 0.0243 | 0.0360 | 0.0537 | 0.0714 | 54% |
| K–Po | 3.691 | 1 | 0.0069 | 0.0149 | 0.0281 | 0.0417 | 0.0621 | 0.0827 | 50% |
| K–Po | 3.694 | 1 | 0.0063 | 0.0129 | 0.0240 | 0.0354 | 0.0528 | 0.0703 | 54% |
| K–Po | 3.695 | 1 | 0.0069 | 0.0151 | 0.0284 | 0.0421 | 0.0629 | 0.0837 | 51% |
| K–Po | 3.701 | 1 | 0.0059 | 0.0119 | 0.0221 | 0.0326 | 0.0486 | 0.0647 | 57% |
| K–Po | 3.703 | 1 | 0.0064 | 0.0130 | 0.0242 | 0.0358 | 0.0533 | 0.0709 | 51% |
| K–Po | 3.704 | 1 | 0.0060 | 0.0122 | 0.0226 | 0.0333 | 0.0497 | 0.0660 | 55% |
| K–Po | 3.711 | 1 | 0.0061 | 0.0124 | 0.0230 | 0.0340 | 0.0507 | 0.0674 | 58% |
| K–Po | 3.714 | 1 | 0.0062 | 0.0127 | 0.0236 | 0.0349 | 0.0520 | 0.0692 | 57% |
| K–Po | 3.715 | 1 | 0.0065 | 0.0133 | 0.0248 | 0.0367 | 0.0546 | 0.0727 | 50% |
| K–Po | 3.718 | 1 | 0.0062 | 0.0127 | 0.0236 | 0.0350 | 0.0521 | 0.0693 | 58% |
| K–Po | 3.722 | 1 | 0.0063 | 0.0130 | 0.0243 | 0.0360 | 0.0536 | 0.0713 | 56% |
| K–Po | 3.724 | 1 | 0.0064 | 0.0136 | 0.0254 | 0.0376 | 0.0561 | 0.0747 | 57% |
| K–Po | 3.732 | 1 | 0.0063 | 0.0131 | 0.0245 | 0.0362 | 0.0540 | 0.0718 | 55% |
| K–Po | 3.735 | 1 | 0.0066 | 0.0144 | 0.0271 | 0.0401 | 0.0598 | 0.0795 | 54% |
| K–Po | 3.736 | 1 | 0.0064 | 0.0134 | 0.0250 | 0.0369 | 0.0551 | 0.0732 | 54% |
| K–Po | 3.742 | 1 | 0.0068 | 0.0145 | 0.0271 | 0.0402 | 0.0600 | 0.0798 | 50% |
| K–Po | 3.746 | 1 | 0.0066 | 0.0140 | 0.0261 | 0.0387 | 0.0577 | 0.0768 | 46% |
| K–Po | 3.750 | 1 | 0.0066 | 0.0141 | 0.0264 | 0.0391 | 0.0582 | 0.0775 | 45% |
| K–Po | 3.753 | 1 | 0.0066 | 0.0140 | 0.0261 | 0.0387 | 0.0577 | 0.0768 | 46% |
| K–Po | 3.753 | 1 | 0.0064 | 0.0139 | 0.0260 | 0.0385 | 0.0575 | 0.0764 | 49% |
| K–Po | 3.754 | 1 | 0.0070 | 0.0154 | 0.0291 | 0.0432 | 0.0644 | 0.0857 | 49% |
| K–Po | 3.757 | 1 | 0.0063 | 0.0138 | 0.0258 | 0.0382 | 0.0570 | 0.0758 | 48% |
| K–Po | 3.757 | 1 | 0.0066 | 0.0140 | 0.0263 | 0.0389 | 0.0581 | 0.0773 | 45% |
| K–Po | 3.762 | 1 | 0.0067 | 0.0145 | 0.0273 | 0.0404 | 0.0602 | 0.0801 | 45% |
| K–Po | 3.767 | 1 | 0.0067 | 0.0144 | 0.0270 | 0.0400 | 0.0596 | 0.0793 | 45% |
| K–Po | 3.782 | 1 | 0.0069 | 0.0159 | 0.0300 | 0.0445 | 0.0664 | 0.0884 | 42% |
| K–Po | 3.783 | 1 | 0.0065 | 0.0137 | 0.0257 | 0.0381 | 0.0568 | 0.0755 | 47% |
| K–Po | 3.784 | 1 | 0.0068 | 0.0153 | 0.0289 | 0.0428 | 0.0638 | 0.0850 | 41% |
| K–Po | 3.794 | 1 | 0.0064 | 0.0137 | 0.0256 | 0.0378 | 0.0564 | 0.0751 | 46% |
| K–Po | 3.818 | 1 | 0.0066 | 0.0143 | 0.0267 | 0.0396 | 0.0591 | 0.0786 | 44% |
| K–Po | 3.832 | 1 | 0.0066 | 0.0145 | 0.0272 | 0.0403 | 0.0601 | 0.0799 | 43% |
| K–Po | 3.840 | 1 | 0.0067 | 0.0148 | 0.0277 | 0.0411 | 0.0613 | 0.0816 | 42% |
| K–Po | 3.844 | 1 | 0.0072 | 0.0167 | 0.0317 | 0.0470 | 0.0702 | 0.0934 | 44% |
| K–Po | 3.845 | 1 | 0.0067 | 0.0148 | 0.0279 | 0.0413 | 0.0616 | 0.0819 | 43% |
| K–Po | 3.846 | 1 | 0.0066 | 0.0147 | 0.0275 | 0.0408 | 0.0609 | 0.0810 | 43% |
| K–Po | 3.846 | 1 | 0.0067 | 0.0147 | 0.0276 | 0.0409 | 0.0610 | 0.0811 | 42% |
| K–Po | 3.849 | 1 | 0.0074 | 0.0174 | 0.0330 | 0.0489 | 0.0731 | 0.0972 | 43% |
| K–Po | 3.856 | 1 | 0.0067 | 0.0148 | 0.0279 | 0.0413 | 0.0616 | 0.0820 | 42% |
| K–Po | 3.858 | 1 | 0.0066 | 0.0147 | 0.0276 | 0.0408 | 0.0609 | 0.0811 | 42% |
| K–Po | 4.022 | 1 | 0.0088 | 0.0228 | 0.0439 | 0.0653 | 0.0976 | 0.1300 | 23% |
| K–Po | 4.035 | 1 | 0.0090 | 0.0239 | 0.0461 | 0.0686 | 0.1025 | 0.1365 | 22% |
| K–Po | 4.061 | 1 | 0.0090 | 0.0237 | 0.0456 | 0.0678 | 0.1014 | 0.1351 | 21% |
| K–Po | 4.076 | 1 | 0.0090 | 0.0237 | 0.0457 | 0.0680 | 0.1017 | 0.1354 | 20% |
| K–Po | 4.076 | 1 | 0.0092 | 0.0247 | 0.0476 | 0.0709 | 0.1061 | 0.1412 | 20% |
| K–Po | 4.082 | 1 | 0.0092 | 0.0245 | 0.0472 | 0.0703 | 0.1051 | 0.1400 | 19% |
| K–Po | 4.117 | 1 | 0.0086 | 0.0232 | 0.0446 | 0.0665 | 0.0993 | 0.1323 | 18% |
| K–Po | 4.122 | 1 | 0.0090 | 0.0242 | 0.0465 | 0.0693 | 0.1036 | 0.1380 | 15% |
| K–Po | 4.127 | 1 | 0.0090 | 0.0243 | 0.0468 | 0.0697 | 0.1041 | 0.1387 | 14% |
| K–Po | 4.143 | 1 | 0.0088 | 0.0238 | 0.0458 | 0.0681 | 0.1018 | 0.1356 | 17% |
| K–Po | 4.152 | 1 | 0.0097 | 0.0270 | 0.0522 | 0.0778 | 0.1164 | 0.1550 | 15% |
| K–Po | 4.172 | 1 | 0.0101 | 0.0287 | 0.0557 | 0.0830 | 0.1241 | 0.1654 | 14% |
| K–Po | 4.244 | 1 | 0.0087 | 0.0236 | 0.0454 | 0.0676 | 0.1011 | 0.1346 | 19% |
| K–Po | 4.246 | 1 | 0.0088 | 0.0240 | 0.0462 | 0.0688 | 0.1028 | 0.1370 | 18% |
| K–Po | 4.253 | 1 | 0.0085 | 0.0225 | 0.0431 | 0.0642 | 0.0960 | 0.1278 | 19% |
| K–Po | 4.260 | 1 | 0.0085 | 0.0227 | 0.0435 | 0.0648 | 0.0968 | 0.1289 | 18% |
| K–Po | 4.283 | 1 | 0.0088 | 0.0239 | 0.0459 | 0.0684 | 0.1022 | 0.1362 | 17% |
| K–Po | 4.285 | 1 | 0.0090 | 0.0245 | 0.0472 | 0.0703 | 0.1051 | 0.1400 | 16% |
| K–Po | 4.300 | 1 | 0.0087 | 0.0233 | 0.0449 | 0.0668 | 0.0999 | 0.1330 | 17% |
| K–Po | 4.303 | 1 | 0.0089 | 0.0240 | 0.0463 | 0.0689 | 0.1030 | 0.1372 | 15% |
| As–As | 2.419 | 1 | 0.0019 | 0.0021 | 0.0028 | 0.0038 | 0.0054 | 0.0071 | 92% |
| As–As | 2.448 | 1 | 0.0021 | 0.0023 | 0.0032 | 0.0044 | 0.0063 | 0.0083 | 92% |
| As–As | 2.448 | 1 | 0.0021 | 0.0023 | 0.0032 | 0.0044 | 0.0063 | 0.0083 | 92% |
| As–As | 2.451 | 1 | 0.0021 | 0.0023 | 0.0032 | 0.0044 | 0.0064 | 0.0083 | 92% |
| As–As | 2.451 | 1 | 0.0021 | 0.0023 | 0.0032 | 0.0044 | 0.0064 | 0.0083 | 92% |
| As–As | 2.451 | 1 | 0.0021 | 0.0023 | 0.0032 | 0.0044 | 0.0064 | 0.0083 | 91% |
| Po–As | 2.704 | 1 | 0.0018 | 0.0022 | 0.0035 | 0.0049 | 0.0071 | 0.0094 | 92% |
| Po–As | 2.706 | 1 | 0.0018 | 0.0022 | 0.0035 | 0.0049 | 0.0071 | 0.0094 | 92% |
| Po–As | 2.707 | 1 | 0.0018 | 0.0022 | 0.0035 | 0.0049 | 0.0072 | 0.0094 | 92% |
| Po–As | 2.708 | 1 | 0.0018 | 0.0022 | 0.0035 | 0.0050 | 0.0073 | 0.0096 | 92% |
| Po–As | 2.710 | 1 | 0.0019 | 0.0023 | 0.0036 | 0.0051 | 0.0074 | 0.0098 | 91% |
| Po–As | 2.710 | 1 | 0.0019 | 0.0023 | 0.0036 | 0.0051 | 0.0075 | 0.0099 | 91% |
| Po–As | 2.712 | 1 | 0.0018 | 0.0022 | 0.0035 | 0.0050 | 0.0073 | 0.0096 | 92% |
| Po–As | 2.714 | 1 | 0.0018 | 0.0023 | 0.0035 | 0.0050 | 0.0073 | 0.0097 | 92% |
| Po–As | 2.714 | 1 | 0.0018 | 0.0022 | 0.0035 | 0.0050 | 0.0073 | 0.0096 | 92% |
| Po–As | 2.717 | 1 | 0.0018 | 0.0023 | 0.0035 | 0.0050 | 0.0073 | 0.0096 | 92% |
| Po–As | 2.726 | 1 | 0.0019 | 0.0024 | 0.0037 | 0.0053 | 0.0078 | 0.0102 | 91% |
| Po–As | 2.734 | 1 | 0.0019 | 0.0024 | 0.0038 | 0.0054 | 0.0079 | 0.0104 | 91% |
| Po–As | 2.767 | 1 | 0.0020 | 0.0027 | 0.0043 | 0.0062 | 0.0091 | 0.0120 | 85% |
| Po–As | 2.768 | 1 | 0.0020 | 0.0027 | 0.0044 | 0.0063 | 0.0092 | 0.0122 | 85% |
| Po–As | 2.770 | 1 | 0.0021 | 0.0028 | 0.0046 | 0.0066 | 0.0097 | 0.0128 | 83% |
| Po–As | 2.771 | 1 | 0.0021 | 0.0028 | 0.0046 | 0.0066 | 0.0097 | 0.0128 | 84% |
| Po–As | 2.771 | 1 | 0.0021 | 0.0028 | 0.0046 | 0.0067 | 0.0098 | 0.0130 | 84% |
| Po–As | 2.771 | 1 | 0.0021 | 0.0028 | 0.0046 | 0.0067 | 0.0098 | 0.0129 | 83% |
| Po–As | 2.774 | 1 | 0.0021 | 0.0029 | 0.0047 | 0.0068 | 0.0099 | 0.0131 | 83% |
| Po–As | 2.775 | 1 | 0.0021 | 0.0028 | 0.0047 | 0.0067 | 0.0098 | 0.0130 | 83% |
| Po–As | 2.777 | 1 | 0.0021 | 0.0029 | 0.0047 | 0.0068 | 0.0100 | 0.0133 | 83% |
| Po–As | 2.778 | 1 | 0.0021 | 0.0029 | 0.0048 | 0.0069 | 0.0101 | 0.0134 | 84% |
| Po–As | 2.778 | 1 | 0.0021 | 0.0029 | 0.0048 | 0.0069 | 0.0102 | 0.0135 | 83% |
| Po–As | 2.782 | 1 | 0.0022 | 0.0029 | 0.0048 | 0.0070 | 0.0102 | 0.0136 | 84% |
| Po–Po | 3.179 | 1 | 0.0023 | 0.0050 | 0.0094 | 0.0139 | 0.0208 | 0.0277 | 70% |
| Po–Po | 3.185 | 1 | 0.0023 | 0.0050 | 0.0095 | 0.0141 | 0.0211 | 0.0280 | 69% |
| Po–Po | 3.203 | 1 | 0.0024 | 0.0054 | 0.0102 | 0.0152 | 0.0227 | 0.0302 | 67% |
| Po–Po | 3.204 | 1 | 0.0024 | 0.0053 | 0.0100 | 0.0148 | 0.0221 | 0.0294 | 67% |
| Po–Po | 3.208 | 1 | 0.0024 | 0.0055 | 0.0103 | 0.0154 | 0.0229 | 0.0305 | 66% |
| Po–Po | 3.208 | 1 | 0.0033 | 0.0092 | 0.0178 | 0.0265 | 0.0396 | 0.0528 | 45% |
| Po–Po | 3.219 | 1 | 0.0029 | 0.0076 | 0.0146 | 0.0218 | 0.0325 | 0.0433 | 53% |
| Po–Po | 3.229 | 1 | 0.0028 | 0.0071 | 0.0136 | 0.0203 | 0.0303 | 0.0403 | 65% |
| Po–Po | 3.229 | 1 | 0.0035 | 0.0102 | 0.0199 | 0.0297 | 0.0445 | 0.0593 | 40% |
| Po–Po | 3.233 | 1 | 0.0035 | 0.0104 | 0.0203 | 0.0303 | 0.0453 | 0.0604 | 39% |
| Po–Po | 3.234 | 1 | 0.0028 | 0.0068 | 0.0130 | 0.0193 | 0.0289 | 0.0384 | 65% |
| Po–Po | 3.240 | 1 | 0.0028 | 0.0072 | 0.0138 | 0.0205 | 0.0306 | 0.0408 | 63% |
| Po–Po | 3.244 | 1 | 0.0028 | 0.0069 | 0.0133 | 0.0198 | 0.0295 | 0.0393 | 64% |
| Po–Po | 3.246 | 1 | 0.0030 | 0.0077 | 0.0149 | 0.0222 | 0.0331 | 0.0441 | 62% |
| Po–Po | 3.247 | 1 | 0.0030 | 0.0078 | 0.0151 | 0.0225 | 0.0336 | 0.0448 | 53% |
| Po–Po | 3.247 | 1 | 0.0028 | 0.0071 | 0.0137 | 0.0204 | 0.0305 | 0.0407 | 62% |
| Po–Po | 3.248 | 1 | 0.0027 | 0.0068 | 0.0131 | 0.0195 | 0.0291 | 0.0388 | 65% |
| Po–Po | 3.249 | 1 | 0.0029 | 0.0077 | 0.0149 | 0.0221 | 0.0331 | 0.0441 | 54% |
| Po–Po | 3.249 | 1 | 0.0031 | 0.0084 | 0.0162 | 0.0241 | 0.0360 | 0.0480 | 48% |
| Po–Po | 3.251 | 1 | 0.0030 | 0.0080 | 0.0154 | 0.0230 | 0.0344 | 0.0458 | 63% |
| Po–Po | 3.252 | 1 | 0.0028 | 0.0070 | 0.0135 | 0.0200 | 0.0299 | 0.0398 | 63% |
| Po–Po | 3.259 | 1 | 0.0031 | 0.0084 | 0.0161 | 0.0241 | 0.0360 | 0.0479 | 60% |
| Po–Po | 3.263 | 1 | 0.0029 | 0.0073 | 0.0141 | 0.0210 | 0.0314 | 0.0418 | 61% |
| Po–Po | 3.263 | 1 | 0.0028 | 0.0072 | 0.0138 | 0.0205 | 0.0306 | 0.0408 | 64% |
| Po–Po | 3.264 | 1 | 0.0032 | 0.0087 | 0.0169 | 0.0252 | 0.0377 | 0.0502 | 55% |
| Po–Po | 3.277 | 1 | 0.0033 | 0.0091 | 0.0177 | 0.0264 | 0.0395 | 0.0526 | 54% |
| Po–Po | 3.292 | 1 | 0.0031 | 0.0083 | 0.0160 | 0.0238 | 0.0356 | 0.0474 | 57% |
| Po–Po | 3.295 | 1 | 0.0028 | 0.0071 | 0.0136 | 0.0203 | 0.0303 | 0.0403 | 63% |
| Po–Po | 3.297 | 1 | 0.0032 | 0.0087 | 0.0169 | 0.0251 | 0.0376 | 0.0501 | 57% |
| Po–Po | 3.298 | 1 | 0.0031 | 0.0083 | 0.0160 | 0.0239 | 0.0357 | 0.0476 | 57% |
| Po–Po | 3.306 | 1 | 0.0029 | 0.0074 | 0.0142 | 0.0212 | 0.0317 | 0.0422 | 61% |
| Po–Po | 3.307 | 1 | 0.0032 | 0.0087 | 0.0169 | 0.0252 | 0.0376 | 0.0501 | 57% |
| Po–Po | 3.310 | 1 | 0.0038 | 0.0115 | 0.0225 | 0.0336 | 0.0503 | 0.0671 | 28% |
| Po–Po | 3.318 | 1 | 0.0031 | 0.0085 | 0.0164 | 0.0244 | 0.0365 | 0.0486 | 56% |
| Po–Po | 3.325 | 1 | 0.0031 | 0.0084 | 0.0163 | 0.0243 | 0.0363 | 0.0483 | 56% |
| Po–Po | 3.340 | 1 | 0.0033 | 0.0092 | 0.0179 | 0.0267 | 0.0400 | 0.0532 | 44% |
| Po–Po | 3.343 | 1 | 0.0034 | 0.0095 | 0.0183 | 0.0274 | 0.0409 | 0.0545 | 52% |
| Po–Po | 3.357 | 1 | 0.0034 | 0.0095 | 0.0184 | 0.0274 | 0.0409 | 0.0545 | 52% |
| Po–Po | 3.358 | 1 | 0.0035 | 0.0100 | 0.0195 | 0.0291 | 0.0436 | 0.0580 | 35% |
| Po–Po | 3.358 | 1 | 0.0039 | 0.0121 | 0.0237 | 0.0354 | 0.0530 | 0.0706 | 25% |
| Po–Po | 3.394 | 1 | 0.0036 | 0.0109 | 0.0213 | 0.0318 | 0.0476 | 0.0634 | 30% |
| Po–Po | 3.394 | 1 | 0.0035 | 0.0104 | 0.0203 | 0.0303 | 0.0454 | 0.0605 | 32% |
| Po–Po | 3.396 | 1 | 0.0037 | 0.0109 | 0.0213 | 0.0318 | 0.0476 | 0.0634 | 30% |
| Po–Po | 3.420 | 1 | 0.0037 | 0.0113 | 0.0220 | 0.0329 | 0.0492 | 0.0655 | 33% |
| Po–Po | 3.424 | 1 | 0.0038 | 0.0116 | 0.0225 | 0.0337 | 0.0504 | 0.0671 | 32% |
| Po–Po | 3.441 | 1 | 0.0037 | 0.0110 | 0.0214 | 0.0320 | 0.0478 | 0.0637 | 30% |
| Po–Po | 3.448 | 1 | 0.0037 | 0.0114 | 0.0222 | 0.0331 | 0.0495 | 0.0660 | 29% |
| Po–Po | 3.460 | 1 | 0.0048 | 0.0163 | 0.0320 | 0.0478 | 0.0716 | 0.0955 | 12% |
| Po–Po | 3.520 | 1 | 0.0025 | 0.0061 | 0.0117 | 0.0174 | 0.0260 | 0.0347 | 52% |
| Po–Po | 3.521 | 1 | 0.0025 | 0.0061 | 0.0117 | 0.0174 | 0.0260 | 0.0346 | 52% |
| Po–Po | 3.536 | 1 | 0.0026 | 0.0066 | 0.0126 | 0.0187 | 0.0280 | 0.0373 | 53% |
| Po–Po | 3.536 | 1 | 0.0026 | 0.0066 | 0.0127 | 0.0188 | 0.0281 | 0.0374 | 53% |
| Po–Po | 3.537 | 1 | 0.0026 | 0.0064 | 0.0123 | 0.0183 | 0.0273 | 0.0364 | 51% |
| Po–Po | 3.541 | 1 | 0.0026 | 0.0064 | 0.0123 | 0.0183 | 0.0274 | 0.0364 | 51% |

Where a shell is narrow, a measurement sees its thermal σ² and the static variance of its lengths added together. By kind, and split at any gap of over 0.2 Å, these are:

| Pair | Contacts in the primitive cell | Mean length (Å) | Static variance (Å²) | Thermal σ² at 20 K (Å²) | At 300 K | Range of lengths (Å) | Range of σ² at 300 K |
| --- | --- | --- | --- | --- | --- | --- | --- |
| K–As from 3.41 Å | 2 | 3.413 | 0.0000 | 0.0054 | 0.0249 | 3.413 to 3.414 | 0.0249 to 0.0249 |
| K–As from 3.82 Å | 10 | 3.873 | 0.0025 | 0.0072 | 0.0437 | 3.822 to 3.976 | 0.0423 to 0.0458 |
| K–Po | 94 | 3.803 | 0.0428 | 0.0067 | 0.0417 | 3.496 to 4.303 | 0.0192 to 0.0830 |
| As–As | 6 | 2.445 | 0.0001 | 0.0020 | 0.0043 | 2.419 to 2.451 | 0.0038 to 0.0044 |
| Po–As | 24 | 2.743 | 0.0009 | 0.0020 | 0.0059 | 2.704 to 2.782 | 0.0049 to 0.0070 |
| Po–Po | 54 | 3.319 | 0.0105 | 0.0031 | 0.0241 | 3.179 to 3.541 | 0.0139 to 0.0478 |

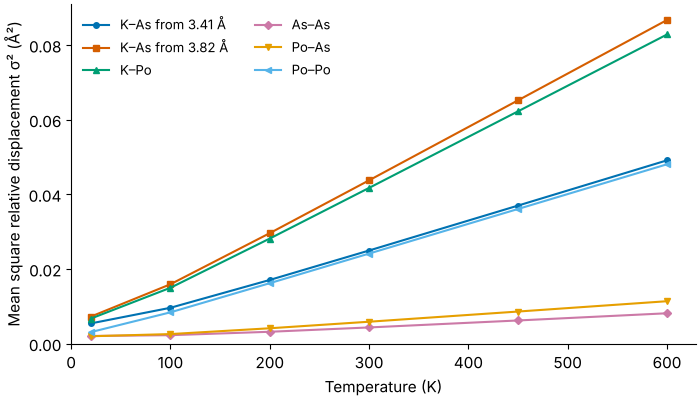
The mean σ² of each kind of near contact in S6. A stiff bond has a small value that rises slowly.

#### Pair distribution

Every pair within 13.5 Å adds a Gaussian of variance σ² at its distance. With ρᵢⱼ(r) the pairs of two elements per Å and per atom, each counted from both of its atoms, ρ the atoms per Å³ and w an element's weight, G(r) = Σ wᵢ·wⱼ·ρᵢⱼ(r)/(⟨w⟩²·r) − 4πr·ρ. Here ρ = 1/39.461. For X-rays w is taken as the atomic number. At 300 K, in 1/Å²:

| r (Å) | X-rays |
| --- | --- |
| 1.20 | −0.38 |
| 1.30 | −0.41 |
| 1.40 | −0.45 |
| 1.50 | −0.48 |
| 1.60 | −0.51 |
| 1.70 | −0.54 |
| 1.80 | −0.57 |
| 1.90 | −0.61 |
| 2.00 | −0.64 |
| 2.10 | −0.67 |
| 2.20 | −0.70 |
| 2.30 | −0.72 |
| 2.40 | −0.65 |
| 2.50 | −0.69 |
| 2.60 | −0.58 |
| 2.70 | 0.12 |
| 2.80 | −0.08 |
| 2.90 | −0.61 |
| 3.00 | −0.41 |
| 3.10 | 0.34 |
| 3.20 | 1.10 |
| 3.30 | 1.28 |
| 3.40 | 0.97 |
| 3.50 | 0.64 |
| 3.60 | 0.41 |
| 3.70 | 0.21 |
| 3.80 | −0.02 |
| 3.90 | −0.23 |
| 4.00 | −0.37 |
| 4.10 | −0.36 |
| 4.20 | −0.11 |
| 4.30 | 0.26 |
| 4.40 | 0.50 |
| 4.50 | 0.48 |
| 4.60 | 0.28 |
| 4.70 | −0.02 |
| 4.80 | −0.33 |
| 4.90 | −0.61 |
| 5.00 | −0.77 |
| 5.10 | −0.82 |
| 5.20 | −0.80 |
| 5.30 | −0.75 |
| 5.40 | −0.70 |
| 5.50 | −0.64 |
| 5.60 | −0.58 |
| 5.70 | −0.54 |
| 5.80 | −0.49 |
| 5.90 | −0.42 |
| 6.00 | −0.28 |
| 6.10 | −0.04 |
| 6.20 | 0.38 |
| 6.30 | 0.95 |
| 6.40 | 1.39 |
| 6.50 | 1.49 |
| 6.60 | 1.31 |
| 6.70 | 1.04 |
| 6.80 | 0.85 |
| 6.90 | 0.73 |
| 7.00 | 0.62 |
| 7.10 | 0.48 |
| 7.20 | 0.32 |
| 7.30 | 0.16 |
| 7.40 | −0.01 |
| 7.50 | −0.18 |
| 7.60 | −0.30 |
| 7.70 | −0.31 |
| 7.80 | −0.22 |
| 7.90 | −0.08 |
| 8.00 | 0.03 |

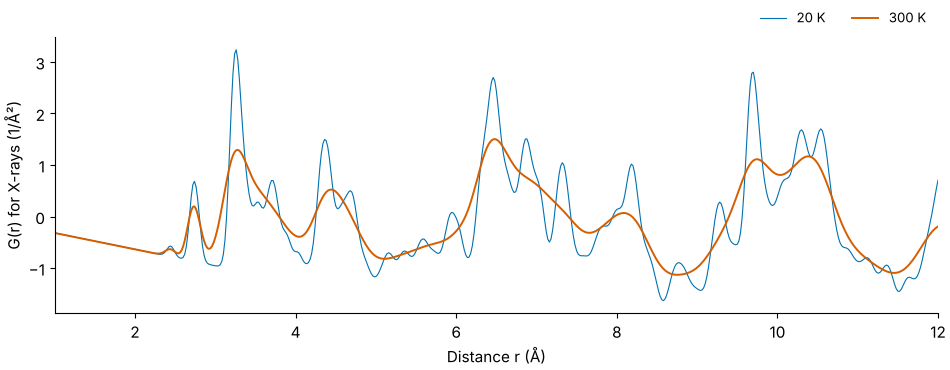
The reduced pair distribution function of S6 at 20 and 300 K, weighted for X-rays. The peaks' widths come from harmonic vibration alone, with no instrument's blur.

#### Kinetic energies and isotopes

An atom's kinetic energy K is half of its share of every mode's energy, and its mean force constant is its mass times its mean square angular frequency. K exceeds the classical 3kT/2 by an amount that, when hot, goes as the force constant over the mass, so among one element's sites the stiffest draws the heavy isotopes most. Modes too soft to count elsewhere are given their classical energy here. For a nominal isotope one unit heavier than the element's mean mass m, whether or not it has one, ln β = (K/kT − 3/2)/(m + 1), to first order in the mass. For the first site below at 300 K that is (39.404/25.852 − 1.5)/(39.10 + 1) = 0.60×10⁻³. Between two phases at equilibrium the difference of their 1000 ln β is the vibrational part of the fractionation, per thousand. In the heaviest elements the nucleus's size matters more.

| Element | Atoms | Nearest neighbour (Å) | K at 20 K (meV) | K at 300 K | K at 600 K | Force constant (N/m) | 1000 ln β at 300 K | At 600 K |
| --- | --- | --- | --- | --- | --- | --- | --- | --- |
| K | 1 | 3.613 | 8.290 | 39.404 | 77.870 | 19 | 0.60 | 0.15 |
| K | 1 | 3.615 | 8.211 | 39.390 | 77.863 | 19 | 0.59 | 0.15 |
| K | 1 | 3.413 | 8.633 | 39.493 | 77.915 | 22 | 0.69 | 0.17 |
| K | 1 | 3.656 | 7.725 | 39.321 | 77.828 | 17 | 0.52 | 0.13 |
| K | 1 | 3.650 | 7.723 | 39.323 | 77.829 | 17 | 0.53 | 0.13 |
| K | 1 | 3.414 | 8.761 | 39.511 | 77.924 | 23 | 0.71 | 0.18 |
| K | 1 | 3.614 | 8.163 | 39.383 | 77.859 | 19 | 0.58 | 0.15 |
| K | 1 | 3.608 | 8.359 | 39.415 | 77.876 | 20 | 0.61 | 0.15 |
| K | 1 | 3.620 | 8.123 | 39.377 | 77.857 | 19 | 0.58 | 0.14 |
| K | 1 | 3.618 | 8.117 | 39.377 | 77.856 | 19 | 0.58 | 0.14 |
| K | 1 | 3.616 | 8.037 | 39.365 | 77.850 | 18 | 0.57 | 0.14 |
| K | 1 | 3.618 | 8.196 | 39.388 | 77.862 | 19 | 0.59 | 0.15 |
| As | 1 | 2.451 | 12.781 | 40.431 | 78.390 | 99 | 0.84 | 0.21 |
| As | 1 | 2.448 | 12.826 | 40.443 | 78.396 | 100 | 0.85 | 0.21 |
| As | 1 | 2.448 | 12.702 | 40.411 | 78.380 | 98 | 0.83 | 0.21 |
| As | 1 | 2.419 | 13.373 | 40.607 | 78.481 | 110 | 0.93 | 0.24 |
| As | 1 | 2.419 | 13.338 | 40.599 | 78.477 | 110 | 0.93 | 0.23 |
| As | 1 | 2.448 | 12.698 | 40.411 | 78.380 | 98 | 0.83 | 0.21 |
| As | 1 | 2.448 | 12.797 | 40.436 | 78.393 | 100 | 0.84 | 0.21 |
| As | 1 | 2.451 | 12.786 | 40.433 | 78.392 | 100 | 0.84 | 0.21 |
| As | 1 | 2.451 | 12.880 | 40.451 | 78.401 | 101 | 0.85 | 0.22 |
| As | 1 | 2.451 | 12.866 | 40.450 | 78.400 | 101 | 0.85 | 0.22 |
| As | 1 | 2.451 | 12.851 | 40.446 | 78.398 | 100 | 0.85 | 0.21 |
| As | 1 | 2.451 | 12.894 | 40.456 | 78.403 | 101 | 0.85 | 0.22 |
| Po | 1 | 2.717 | 6.048 | 39.162 | 77.749 | 64 | not calculated | not calculated |
| Po | 1 | 2.708 | 5.994 | 39.156 | 77.746 | 63 | not calculated | not calculated |
| Po | 1 | 3.229 | 5.053 | 38.993 | 77.664 | 36 | not calculated | not calculated |
| Po | 1 | 2.782 | 5.748 | 39.096 | 77.716 | 53 | not calculated | not calculated |
| Po | 1 | 2.778 | 5.739 | 39.096 | 77.715 | 53 | not calculated | not calculated |
| Po | 1 | 3.229 | 5.040 | 38.992 | 77.663 | 35 | not calculated | not calculated |
| Po | 1 | 2.734 | 5.975 | 39.147 | 77.741 | 62 | not calculated | not calculated |
| Po | 1 | 2.710 | 5.850 | 39.145 | 77.740 | 61 | not calculated | not calculated |
| Po | 1 | 3.249 | 5.155 | 39.009 | 77.672 | 38 | not calculated | not calculated |
| Po | 1 | 2.771 | 5.809 | 39.107 | 77.721 | 55 | not calculated | not calculated |
| Po | 1 | 2.768 | 5.689 | 39.099 | 77.717 | 53 | not calculated | not calculated |
| Po | 1 | 3.219 | 5.178 | 39.009 | 77.672 | 38 | not calculated | not calculated |
| Po | 1 | 2.710 | 5.813 | 39.141 | 77.738 | 61 | not calculated | not calculated |
| Po | 1 | 2.726 | 5.951 | 39.146 | 77.741 | 61 | not calculated | not calculated |
| Po | 1 | 3.249 | 5.146 | 39.005 | 77.670 | 38 | not calculated | not calculated |
| Po | 1 | 2.767 | 5.739 | 39.106 | 77.721 | 55 | not calculated | not calculated |
| Po | 1 | 2.771 | 5.720 | 39.096 | 77.716 | 53 | not calculated | not calculated |
| Po | 1 | 3.247 | 5.156 | 39.009 | 77.672 | 38 | not calculated | not calculated |
| Po | 1 | 2.714 | 5.984 | 39.154 | 77.745 | 63 | not calculated | not calculated |
| Po | 1 | 2.706 | 6.042 | 39.164 | 77.750 | 64 | not calculated | not calculated |
| Po | 1 | 3.233 | 5.059 | 38.993 | 77.664 | 36 | not calculated | not calculated |
| Po | 1 | 2.777 | 5.757 | 39.100 | 77.717 | 54 | not calculated | not calculated |
| Po | 1 | 2.778 | 5.722 | 39.095 | 77.715 | 53 | not calculated | not calculated |
| Po | 1 | 3.246 | 5.022 | 38.990 | 77.662 | 35 | not calculated | not calculated |
| Po | 1 | 2.714 | 6.070 | 39.164 | 77.750 | 64 | not calculated | not calculated |
| Po | 1 | 2.704 | 6.008 | 39.160 | 77.748 | 64 | not calculated | not calculated |
| Po | 1 | 3.208 | 5.101 | 38.998 | 77.666 | 36 | not calculated | not calculated |
| Po | 1 | 2.770 | 5.726 | 39.098 | 77.716 | 53 | not calculated | not calculated |
| Po | 1 | 2.774 | 5.747 | 39.098 | 77.717 | 53 | not calculated | not calculated |
| Po | 1 | 3.233 | 5.043 | 38.992 | 77.663 | 36 | not calculated | not calculated |
| Po | 1 | 2.712 | 6.012 | 39.158 | 77.747 | 63 | not calculated | not calculated |
| Po | 1 | 2.707 | 6.063 | 39.166 | 77.751 | 65 | not calculated | not calculated |
| Po | 1 | 3.229 | 5.066 | 38.994 | 77.664 | 36 | not calculated | not calculated |
| Po | 1 | 2.775 | 5.764 | 39.101 | 77.718 | 54 | not calculated | not calculated |
| Po | 1 | 2.771 | 5.760 | 39.101 | 77.718 | 54 | not calculated | not calculated |
| Po | 1 | 3.208 | 5.088 | 38.997 | 77.666 | 36 | not calculated | not calculated |

### Limits

As a test, six supercells were drawn from the harmonic phonons' own distribution of displacements, with zero-point motion. This is the rms force that the harmonic constants miss in them, as a share of the whole, at the first of 100, 300 and 600 K where it passes 40%. A large share need not shift an element's mean frequency much.

| T (K) | All atoms of S6 | K | As | Po |
| --- | --- | --- | --- | --- |
| 300 | 37% | 39% | 27% | 41% |
| 600 | 55% | 54% | 34% | 60% |

The motion is harmonic, so the peaks are symmetric. These values have no error bar of their own. For these phonons DFT's structure of S6 was relaxed afresh in PET-MAD, which changed it by 4.6% in volume and up to 0.38 Å in an atom's place. The phonons are those of the result, which can differ from the search's structure too. With the force constants interpolated between the supercell's own wave vectors, S6 has imaginary modes down to 0.13i THz, which are left out of any sum that meets them. At q = (1/8, −1/8, −3/8) in the conventional cell's reciprocal axes, interpolation gives 0.13i THz, and a supercell that holds that wave vector gives 0.25 THz. So that mode is an artefact of the interpolation. In S6 55% of the rms force at 600 K isn't harmonic, so its values at that temperature and above are rough. For Po in S6 41% of the rms force isn't harmonic at 300 K, so that element's motion is rough from there. No separate long-range electric term is added to the phonons, so the splitting of longitudinal from transverse optical modes is missing at Γ and rough near it. The K–Po shell has no clear end, as the next distance after 4.303 Å is 4.482 Å. No neutron scattering length is tabulated for Po in pymatgen, so no G(r) is given for neutrons.
